# Simulated properties of K3AgSe2O6, polymorph S39

The nominal charges in K3AgSe2O6 are K +1, Ag +1, Se +4 and O -2. A structure search gave the polymorphs and their orderings their names. “The learned potential” is the interatomic potential of that search. These logs supplement a report on the compound, whose other calculations supply the inputs that aren't derived here.

S39, an ordered state, as relaxed in r²SCAN+rVV10 with no U, in fractional coordinates:
P1; a 5.815, b 6.874, c 15.933, α 91.9, β 99.7, γ 90.7
K 0.984 0.135 0.994
K 0.449 0.486 0.892
K 0.984 0.656 0.985
K 0.331 0.632 0.662
K 0.218 0.018 0.439
K 0.675 0.187 0.337
K 0.096 0.523 0.206
K 0.684 0.670 0.348
K 0.566 0.798 0.125
Ag 0.898 0.784 0.766
Ag 0.333 0.139 0.667
Ag 0.777 0.480 0.562
Se 0.899 0.287 0.765
Se 0.440 0.969 0.877
Se 0.226 0.500 0.453
Se 0.771 0.994 0.573
Se 0.542 0.316 0.112
Se 0.120 0.007 0.218
O 0.748 0.463 0.707
O 0.182 0.332 0.750
O 0.909 0.377 0.865
O 0.516 0.824 0.799
O 0.594 0.877 0.967
O 0.162 0.887 0.881
O 0.066 0.402 0.363
O 0.497 0.411 0.447
O 0.144 0.366 0.532
O 0.757 0.945 0.468
O 0.916 0.798 0.618
O 0.487 0.943 0.586
O 0.302 0.418 0.057
O 0.757 0.415 0.066
O 0.576 0.440 0.208
O 0.089 0.880 0.123
O 0.359 0.907 0.275
O 0.904 0.911 0.264
K has 6 to 8 O at 2.57–3.17 Å (uncounted ones from 3.24); Ag has 2 or 4 O at 2.14–2.45 Å; Se has 3 O at 1.68–1.73 Å.
By those neighbours, the K polyhedra share corners, edges and faces with one another and form a three-dimensional network; the Ag polyhedra share edges with one another and form isolated groups; no two Se share an anion. All the bonds between cations and anions together form a three-dimensional network.

A calculation below may use another cell or other axes, or relax the structure again.

## Thermal expansion and heat capacity of polymorph S39

The phonons here are calculated in the learned interatomic potential that was used for the structure search.

A harmonic crystal doesn't expand. A real one does because its frequencies change with strain, so that straining it can lower the phonons' free energy at the cost of some elastic energy. Two routes are taken. The first expands to first order about the static structure, which gives every direction. The second finds the least of the free energy over several volumes, which also gives the bulk modulus against temperature, but it keeps the static shape of the cell at each volume. Neither includes the change of frequency that the phonons' own amplitudes bring.

### Polymorph S39

The structure (P1, 36 atoms) was taken from DFT and relaxed again in the learned potential, since phonons need a structure at rest in the forces that are used. Its volume went from 17.424 to 17.555 Å³ per atom, a change of 0.7%, and the furthest that an atom moved within the cell was 0.087 Å. The conventional cell is then a = 5.839, b = 6.909 and c = 15.909 Å, with α = 92.0°, β = 99.9° and γ = 90.3°.

The force constants come from moving each of the 36 atoms of the primitive cell by ±0.02 Å along three axes, in a supercell of 288 atoms whose shortest repeat is 18.0 Å. On a mesh of 12×10×4 wave vectors, which avoids Γ, the frequencies reach 25.71 THz and average 8.46 THz. As interpolated, the lowest is imaginary, at 0.24i THz, and the 0.03% of the modes that are imaginary or under 0.1 THz are left out of every sum.

The softest interpolated modes were calculated again in supercells that hold their wave vectors, which are given in the conventional cell's reciprocal axes.

| q | Atoms in the supercell | Lowest mode as interpolated (THz) | Calculated directly (THz) |
| --- | --- | --- | --- |
| (−1/7, 0, 3/7) | 252 | 0.28i | 0.48 |
| (1/8, 0, 1/2) | 288 | 0.29i | 0.49 |

The mesh's modes are spread as follows, per atom of the crystal. Each mode is divided among the elements by their shares of its kinetic energy.

| Frequency (THz) | All | O | K | Se | Ag |
| --- | --- | --- | --- | --- | --- |
| 0.00 to 0.86 | 0.0425 | 0.0088 | 0.0060 | 0.0090 | 0.0186 |
| 0.86 to 1.71 | 0.2301 | 0.0459 | 0.0330 | 0.0399 | 0.1113 |
| 1.71 to 2.57 | 0.3060 | 0.0876 | 0.0793 | 0.0844 | 0.0548 |
| 2.57 to 3.43 | 0.3381 | 0.1098 | 0.1124 | 0.0944 | 0.0215 |
| 3.43 to 4.28 | 0.3344 | 0.0940 | 0.1659 | 0.0610 | 0.0135 |
| 4.28 to 5.14 | 0.3098 | 0.0934 | 0.1689 | 0.0368 | 0.0107 |
| 5.14 to 6.00 | 0.2707 | 0.1055 | 0.1400 | 0.0184 | 0.0069 |
| 6.00 to 6.86 | 0.1213 | 0.0712 | 0.0394 | 0.0073 | 0.0034 |
| 6.86 to 7.71 | 0.0188 | 0.0151 | 0.0018 | 0.0016 | 0.0002 |
| 7.71 to 8.57 | 0.0278 | 0.0190 | 0.0004 | 0.0025 | 0.0059 |
| 10.28 to 11.14 | 0.1056 | 0.0948 | 0.0007 | 0.0100 | 0.0001 |
| 11.14 to 12.00 | 0.1428 | 0.1282 | 0.0010 | 0.0133 | 0.0004 |
| 12.00 to 12.85 | 0.1028 | 0.0901 | 0.0004 | 0.0115 | 0.0008 |
| 12.85 to 13.71 | 0.0900 | 0.0689 | 0.0004 | 0.0206 | 0.0001 |
| 13.71 to 14.57 | 0.0317 | 0.0258 | 0.0001 | 0.0058 | 0.0001 |
| 14.57 to 15.42 | 0.0271 | 0.0216 | 0.0000 | 0.0040 | 0.0014 |
| 20.57 to 21.42 | 0.0015 | 0.0012 | 0.0000 | 0.0003 | 0.0000 |
| 21.42 to 22.28 | 0.0566 | 0.0464 | 0.0000 | 0.0102 | 0.0000 |
| 22.28 to 23.14 | 0.0762 | 0.0624 | 0.0000 | 0.0137 | 0.0000 |
| 23.14 to 23.99 | 0.1365 | 0.1115 | 0.0000 | 0.0249 | 0.0000 |
| 23.99 to 24.85 | 0.0904 | 0.0769 | 0.0001 | 0.0134 | 0.0000 |
| 24.85 to 25.71 | 0.1389 | 0.1218 | 0.0001 | 0.0170 | 0.0000 |

#### Heat capacity and entropy

With x = hν/kT, a mode adds k·x²eˣ/(eˣ − 1)² to the heat capacity, k[x/(eˣ − 1) − ln(1 − e⁻ˣ)] to the entropy, and hν/2 + kT ln(1 − e⁻ˣ) to the free energy. These are averaged over the mesh, and given per atom. The mean square frequency is 130.92 THz², which corresponds to a Debye temperature of (h/k)·√(5⟨ν²⟩/3) = 709 K.

| T (K) | Free energy (meV) | Energy (meV) | Entropy (k) | Cv (k) | Cv (J/(g K)) |
| --- | --- | --- | --- | --- | --- |
| 0 | 52.49 | 52.49 | 0.0000 | 0.0000 | 0.0000 |
| 30 | 52.32 | 52.87 | 0.2161 | 0.4329 | 0.0901 |
| 40 | 52.06 | 53.35 | 0.3727 | 0.6655 | 0.1386 |
| 50 | 51.67 | 54.02 | 0.5447 | 0.8803 | 0.1833 |
| 75 | 50.02 | 56.39 | 0.9858 | 1.2951 | 0.2697 |
| 100 | 47.44 | 59.50 | 1.3990 | 1.5743 | 0.3278 |
| 125 | 44.02 | 63.12 | 1.7731 | 1.7758 | 0.3698 |
| 150 | 39.83 | 67.12 | 2.1111 | 1.9317 | 0.4023 |
| 200 | 29.43 | 75.97 | 2.7008 | 2.1656 | 0.4510 |
| 250 | 16.68 | 85.69 | 3.2034 | 2.3372 | 0.4867 |
| 300 | 1.91 | 96.05 | 3.6415 | 2.4674 | 0.5138 |
| 350 | −14.63 | 106.91 | 4.0297 | 2.5669 | 0.5346 |
| 400 | −32.75 | 118.14 | 4.3777 | 2.6435 | 0.5505 |
| 450 | −52.31 | 129.67 | 4.6926 | 2.7029 | 0.5629 |
| 500 | −73.15 | 141.42 | 4.9799 | 2.7495 | 0.5726 |
| 600 | −118.31 | 165.42 | 5.4876 | 2.8162 | 0.5865 |
| 700 | −167.53 | 189.89 | 5.9252 | 2.8601 | 0.5956 |
| 800 | −220.28 | 214.67 | 6.3092 | 2.8902 | 0.6019 |
| 900 | −276.14 | 239.67 | 6.6509 | 2.9117 | 0.6064 |
| 1000 | −334.80 | 264.84 | 6.9586 | 2.9275 | 0.6097 |

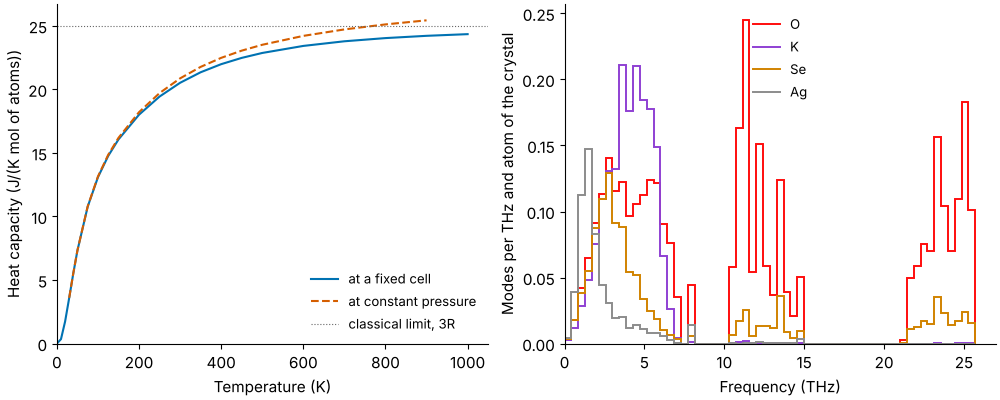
The lattice's heat capacity in S39 (left), and the density of the phonons from which it comes, divided among the elements by their shares of each mode's kinetic energy (right). The curve at constant pressure ends before the strain from warming passes 1.7% in the mean or 3% in one direction.

#### Stiffness

The cell was strained by ±0.6% in each of the six Voigt directions, with shears as engineering strains, and its atoms were relaxed each time. x, y and z are the Cartesian axes in which the conventional cell's unit vectors are a = (1.000, 0.000, 0.000), b = (−0.005, 1.000, 0.000), c = (−0.172, −0.036, 0.985). Stresses are in GPa, and positive in tension.

| Strain | xx | yy | zz | yz | xz | xy | Energy (meV/atom) | Largest shift (Å) |
| --- | --- | --- | --- | --- | --- | --- | --- | --- |
| +xx | 0.377 | 0.112 | 0.179 | 0.018 | −0.005 | −0.032 | 0.124 | 0.033 |
| −xx | −0.380 | −0.118 | −0.189 | −0.020 | 0.006 | 0.035 | 0.124 | 0.036 |
| +yy | 0.113 | 0.200 | 0.120 | −0.013 | 0.007 | −0.006 | 0.066 | 0.062 |
| −yy | −0.115 | −0.204 | −0.117 | 0.015 | −0.006 | 0.008 | 0.067 | 0.064 |
| +zz | 0.184 | 0.118 | 0.426 | 0.001 | 0.004 | 0.004 | 0.141 | 0.020 |
| −zz | −0.187 | −0.119 | −0.441 | 0.003 | −0.007 | −0.004 | 0.144 | 0.029 |
| +yz | 0.019 | −0.014 | 0.000 | 0.081 | 0.011 | 0.000 | 0.026 | 0.026 |
| −yz | −0.016 | 0.016 | 0.001 | −0.078 | −0.012 | 0.001 | 0.026 | 0.034 |
| +xz | −0.004 | 0.006 | 0.005 | 0.012 | 0.115 | 0.008 | 0.038 | 0.025 |
| −xz | 0.004 | −0.007 | −0.006 | −0.011 | −0.115 | −0.007 | 0.038 | 0.024 |
| +xy | −0.033 | −0.008 | 0.003 | −0.001 | 0.007 | 0.056 | 0.019 | 0.012 |
| −xy | 0.033 | 0.005 | −0.004 | 0.001 | −0.007 | −0.056 | 0.018 | 0.012 |

Each column of the stiffness is the difference between two such stresses over 0.012. So C₁₁ = (0.377 − (−0.380))/0.012 = 63.1 GPa. Making the matrix symmetric and giving it the relaxed structure's symmetry changes no entry by more than 0.2 GPa.

| C (GPa) | xx | yy | zz | yz | xz | xy |
| --- | --- | --- | --- | --- | --- | --- |
| xx | 63.1 | 19.1 | 30.8 | 3.1 | −0.8 | −5.5 |
| yy | 19.1 | 33.7 | 19.7 | −2.4 | 1.1 | −1.1 |
| zz | 30.8 | 19.7 | 72.3 | −0.1 | 0.9 | 0.6 |
| yz | 3.1 | −2.4 | −0.1 | 13.2 | 1.9 | −0.1 |
| xz | −0.8 | 1.1 | 0.9 | 1.9 | 19.2 | 1.2 |
| xy | −5.5 | −1.1 | 0.6 | −0.1 | 1.2 | 9.3 |

Its least eigenvalue is 8.4 GPa, so it resists every strain. Its inverse is the compliance S, and one over the sum of S's upper left nine entries is the static bulk modulus under even pressure, 28.5 GPa.

#### Grüneisen parameters

The force constants were calculated again in each of the twelve strained cells. A mode with eigenvector e and angular frequency ω then has γᵢ = −⟨e|∂D/∂εᵢ|e⟩/(2ω²) = −∂ln ω/∂εᵢ, where D is the dynamical matrix, and its volume parameter is the mean of γ along x, y and z. The optical modes at Γ are these. Modes within 0.005 THz share their mean. No separate long-range electric term is added to the phonons, so the splitting of longitudinal from transverse optical modes is missing at Γ and rough near it.

| Mode | THz | Mostly | γ xx | γ yy | γ zz | γ volume |
| --- | --- | --- | --- | --- | --- | --- |
| 4 | 0.54 | Ag 74% | −1.09 | 2.61 | −17.02 | −5.17 |
| 5 | 0.94 | Ag 35% | 0.43 | −0.40 | −4.35 | −1.44 |
| 6 | 1.13 | Ag 53% | 0.76 | −0.20 | −2.49 | −0.65 |
| 7 | 1.22 | Ag 42% | 1.18 | −0.92 | 0.80 | 0.35 |
| 8 | 1.27 | Ag 41% | 0.97 | −2.85 | −0.08 | −0.65 |
| 9 | 1.28 | Ag 35% | 0.12 | −0.84 | −1.75 | −0.82 |
| 10 | 1.47 | Ag 40% | −1.17 | −0.58 | 0.18 | −0.52 |
| 11 | 1.66 | Ag 48% | 1.64 | 1.93 | 0.21 | 1.26 |
| 12 | 1.71 | Ag 39% | 0.30 | −0.10 | −0.74 | −0.18 |
| 13 | 1.92 | O 36% | 0.90 | 1.13 | 2.71 | 1.58 |
| 14 | 1.93 | O 31% | −0.19 | 0.96 | 1.08 | 0.62 |
| 15 | 2.04 | Ag 29% | 0.99 | 1.42 | 0.31 | 0.91 |
| 16 | 2.07 | Ag 47% | 0.76 | 0.77 | 0.62 | 0.72 |
| 17 | 2.19 | O 28% | 0.08 | 0.75 | 0.25 | 0.36 |
| 18 | 2.26 | Se 37% | 0.07 | 1.29 | 0.23 | 0.53 |
| 19 | 2.37 | O 31% | 1.32 | 1.71 | 1.92 | 1.65 |
| 20 | 2.53 | O 33% | 1.69 | 2.18 | 1.61 | 1.83 |
| 21 | 2.54 | O 34% | 0.08 | 1.24 | 0.88 | 0.73 |
| 22 | 2.61 | Se 33% | 1.51 | 1.45 | 1.85 | 1.60 |
| 23 | 2.67 | K 32% | 0.87 | 0.38 | 1.37 | 0.87 |
| 24 | 2.73 | O 36% | 0.74 | 0.67 | 1.29 | 0.90 |
| 25 | 2.77 | O 41% | 0.50 | −0.05 | 0.03 | 0.16 |
| 26 | 2.84 | K 34% | 1.57 | 0.84 | 0.73 | 1.05 |
| 27 | 2.86 | O 43% | 1.36 | 1.15 | 0.76 | 1.09 |
| 28 | 2.99 | K 40% | 1.39 | 1.07 | 1.93 | 1.46 |
| 29 | 3.10 | O 34% | 2.21 | 1.65 | 0.88 | 1.58 |
| 30 | 3.21 | O 37% | 1.60 | 1.02 | 2.69 | 1.77 |
| 31 | 3.23 | K 41% | 1.62 | 0.99 | 1.46 | 1.36 |
| 32 | 3.31 | O 42% | 1.92 | 2.11 | 1.51 | 1.85 |
| 33 | 3.34 | O 39% | 0.96 | 1.62 | 1.82 | 1.47 |
| 34 | 3.38 | K 46% | 0.91 | 1.47 | 1.04 | 1.14 |
| 35 | 3.48 | K 63% | 3.03 | 1.63 | 2.05 | 2.24 |
| 36 | 3.49 | K 29% | 2.00 | 0.98 | 1.14 | 1.37 |
| 37 | 3.58 | K 50% | 1.11 | 1.24 | 1.42 | 1.26 |
| 38 | 3.69 | K 51% | 1.24 | 1.19 | 1.61 | 1.35 |
| 39 | 3.75 | K 47% | 1.45 | 1.15 | 2.14 | 1.58 |
| 40 | 3.78 | K 65% | 2.65 | 0.20 | 1.27 | 1.37 |
| 41 | 3.81 | K 45% | 1.51 | 1.24 | 1.22 | 1.32 |
| 42 | 3.83 | K 57% | 0.57 | 1.50 | 0.00 | 0.69 |
| 43 | 4.01 | K 65% | 2.34 | 1.38 | 1.65 | 1.79 |
| 44 | 4.14 | K 48% | 1.65 | 1.30 | 2.22 | 1.72 |
| 45 | 4.17 | K 54% | 3.16 | 1.99 | 2.32 | 2.49 |
| 46 | 4.24 | K 49% | 1.76 | 1.92 | 1.85 | 1.84 |
| 47 | 4.31 | K 68% | 2.64 | 1.79 | 2.01 | 2.14 |
| 48 | 4.49 | K 58% | 1.91 | 1.15 | 2.38 | 1.81 |
| 49 | 4.56 | K 54% | 2.06 | 1.50 | 1.87 | 1.81 |
| 50 | 4.58 | K 56% | 2.03 | 1.54 | 2.23 | 1.93 |
| 51 | 4.61 | K 52% | 2.52 | 1.87 | 2.03 | 2.14 |
| 52 | 4.77 | K 60% | 1.53 | 1.87 | 2.25 | 1.89 |
| 53 | 4.79 | K 46% | 2.50 | 1.61 | 2.90 | 2.34 |
| 54 | 4.88 | K 61% | 1.80 | 2.20 | 1.79 | 1.93 |
| 55 | 4.97 | K 61% | 3.07 | 2.76 | 1.79 | 2.54 |
| 56 | 5.05 | K 53% | 2.33 | 1.41 | 1.93 | 1.89 |
| 57 | 5.16 | K 47% | 1.96 | 2.38 | 1.97 | 2.10 |
| 58 | 5.24 | K 48% | 2.45 | 1.60 | 2.01 | 2.02 |
| 59 | 5.26 | K 62% | 2.49 | 1.20 | 2.24 | 1.98 |
| 60 | 5.31 | K 60% | 1.51 | 1.05 | 2.24 | 1.60 |
| 61 | 5.47 | O 48% | 2.02 | 1.54 | 3.17 | 2.24 |
| 62 | 5.58 | K 66% | 1.29 | 1.58 | 2.97 | 1.94 |
| 63 | 5.67 | K 64% | 1.30 | 1.82 | 2.52 | 1.88 |
| 64 | 5.73 | O 51% | 1.91 | 2.00 | 2.74 | 2.22 |
| 65 | 5.83 | O 62% | 1.34 | 1.02 | 2.22 | 1.53 |
| 66 | 5.95 | K 68% | 1.52 | 1.44 | 2.41 | 1.79 |
| 67 | 5.97 | O 47% | 1.66 | 1.30 | 2.19 | 1.72 |
| 68 | 6.34 | O 73% | 1.86 | 0.86 | 1.65 | 1.46 |
| 69 | 6.66 | O 73% | 2.29 | 0.51 | 1.18 | 1.33 |
| 70 | 6.69 | O 64% | 1.75 | 0.30 | 1.36 | 1.13 |
| 71 | 6.86 | O 72% | 1.56 | 0.07 | 1.29 | 0.97 |
| 72 | 7.82 | O 66% | 1.37 | −0.29 | 0.25 | 0.44 |
| 73 | 10.67 | O 90% | 0.72 | 0.04 | 0.04 | 0.27 |
| 74 | 10.82 | O 89% | 0.41 | 0.28 | 0.51 | 0.40 |
| 75 | 10.90 | O 91% | 0.74 | 0.50 | 0.35 | 0.53 |
| 76 | 10.99 | O 90% | 0.34 | 0.27 | 0.46 | 0.36 |
| 77 | 11.23 | O 90% | −0.05 | 0.10 | 0.73 | 0.26 |
| 78 | 11.34 | O 90% | 0.43 | 0.13 | 0.55 | 0.37 |
| 79 | 11.39 | O 89% | 0.12 | −0.01 | 0.59 | 0.23 |
| 80 | 11.50 | O 89% | 0.33 | 0.05 | 0.58 | 0.32 |
| 81 | 11.88 | O 89% | 0.15 | 0.16 | 0.87 | 0.39 |
| 82 | 12.10 | O 92% | 1.17 | 0.30 | 0.43 | 0.63 |
| 83 | 12.24 | O 93% | 1.13 | 0.33 | 0.44 | 0.63 |
| 84 | 12.35 | O 86% | 0.50 | 0.29 | 0.74 | 0.51 |
| 85 | 12.75 | O 74% | 0.43 | −0.08 | 0.05 | 0.13 |
| 86 | 13.13 | O 74% | 0.45 | 0.29 | 0.38 | 0.37 |
| 87 | 13.31 | O 77% | 0.59 | 0.32 | 0.37 | 0.42 |
| 88 | 13.66 | O 78% | 0.46 | 0.32 | 0.40 | 0.39 |
| 89 | 14.17 | O 82% | 0.61 | −0.10 | 0.10 | 0.20 |
| 90 | 14.55 | O 79% | 0.90 | −0.24 | −0.10 | 0.19 |
| 91 | 21.45 | O 82% | 0.35 | 0.25 | 0.42 | 0.34 |
| 92 | 21.68 | O 82% | 0.37 | 0.22 | 0.33 | 0.31 |
| 93 | 22.17 | O 82% | 0.40 | 0.21 | 0.39 | 0.33 |
| 94 | 22.29 | O 81% | 0.37 | 0.13 | 0.39 | 0.30 |
| 95 | 22.99 | O 82% | 0.31 | 0.15 | 0.34 | 0.27 |
| 96 | 23.19 | O 82% | 0.34 | 0.12 | 0.36 | 0.27 |
| 97 | 23.39 | O 82% | 0.31 | 0.12 | 0.44 | 0.29 |
| 98 | 23.47 | O 81% | 0.43 | 0.16 | 0.31 | 0.30 |
| 99 | 23.53 | O 82% | 0.29 | 0.03 | 0.34 | 0.22 |
| 100 | 23.64 | O 81% | 0.43 | 0.21 | 0.31 | 0.32 |
| 101 | 24.21 | O 86% | 0.22 | 0.10 | 0.31 | 0.21 |
| 102 | 24.56 | O 85% | 0.24 | 0.11 | 0.43 | 0.26 |
| 103 | 24.77 | O 88% | 0.26 | 0.00 | 0.47 | 0.24 |
| 104 | 24.98 | O 89% | 0.31 | 0.22 | 0.42 | 0.32 |
| 105 | 25.13 | O 89% | 0.18 | 0.00 | 0.40 | 0.19 |
| 106 | 25.29 | O 89% | 0.42 | 0.19 | 0.30 | 0.30 |
| 107 | 25.49 | O 85% | 0.34 | 0.21 | 0.42 | 0.32 |
| 108 | 25.62 | O 85% | 0.22 | 0.20 | 0.60 | 0.34 |

Over the whole mesh, with the branches numbered by frequency at each wave vector:

| Branch | Range (THz) | Mean γ | Its standard deviation | Heat capacity at 300 K (k) | Mostly |
| --- | --- | --- | --- | --- | --- |
| 1 | 0.24i to 0.97 | −7.67 | 11.43 | 0.970 | Ag 47% |
| 2 | 0.22 to 1.11 | −2.39 | 2.36 | 0.998 | Ag 49% |
| 3 | 0.33 to 1.29 | −0.29 | 1.02 | 0.998 | Ag 48% |
| 4 | 0.57 to 1.32 | −0.09 | 0.76 | 0.997 | Ag 53% |
| 5 | 0.73 to 1.46 | 0.16 | 0.59 | 0.997 | Ag 52% |
| 6 | 0.83 to 1.51 | 0.12 | 0.62 | 0.996 | Ag 50% |
| 7 | 1.17 to 1.56 | 0.13 | 0.54 | 0.996 | Ag 53% |
| 8 | 1.28 to 1.66 | 0.18 | 0.56 | 0.995 | Ag 49% |
| 9 | 1.36 to 1.82 | 0.32 | 0.51 | 0.995 | Ag 37% |
| 10 | 1.46 to 1.89 | 0.28 | 0.47 | 0.994 | Ag 32% |
| 11 | 1.58 to 1.94 | 0.42 | 0.36 | 0.993 | Ag 32% |
| 12 | 1.70 to 2.00 | 0.41 | 0.36 | 0.993 | Ag 31% |
| 13 | 1.75 to 2.04 | 0.47 | 0.36 | 0.992 | Se 28% |
| 14 | 1.88 to 2.14 | 0.68 | 0.31 | 0.991 | Se 28% |
| 15 | 1.98 to 2.21 | 0.73 | 0.35 | 0.991 | Se 29% |
| 16 | 2.06 to 2.27 | 0.82 | 0.29 | 0.990 | Se 30% |
| 17 | 2.13 to 2.33 | 0.83 | 0.27 | 0.989 | O 30% |
| 18 | 2.20 to 2.39 | 0.93 | 0.24 | 0.989 | O 30% |
| 19 | 2.27 to 2.45 | 1.09 | 0.28 | 0.988 | K 31% |
| 20 | 2.36 to 2.55 | 1.09 | 0.30 | 0.987 | K 31% |
| 21 | 2.43 to 2.62 | 1.04 | 0.31 | 0.986 | O 32% |
| 22 | 2.53 to 2.68 | 1.12 | 0.33 | 0.986 | O 31% |
| 23 | 2.62 to 2.74 | 1.08 | 0.25 | 0.985 | O 33% |
| 24 | 2.68 to 2.80 | 1.04 | 0.22 | 0.984 | O 33% |
| 25 | 2.75 to 2.87 | 1.05 | 0.31 | 0.983 | O 33% |
| 26 | 2.82 to 2.94 | 1.04 | 0.26 | 0.983 | O 34% |
| 27 | 2.85 to 3.03 | 1.05 | 0.25 | 0.982 | O 32% |
| 28 | 2.92 to 3.11 | 1.18 | 0.32 | 0.981 | K 34% |
| 29 | 2.97 to 3.17 | 1.19 | 0.36 | 0.980 | K 34% |
| 30 | 3.06 to 3.23 | 1.38 | 0.30 | 0.979 | K 37% |
| 31 | 3.15 to 3.30 | 1.29 | 0.25 | 0.978 | K 38% |
| 32 | 3.22 to 3.36 | 1.23 | 0.29 | 0.977 | K 37% |
| 33 | 3.31 to 3.47 | 1.43 | 0.28 | 0.976 | K 40% |
| 34 | 3.36 to 3.53 | 1.35 | 0.33 | 0.975 | K 43% |
| 35 | 3.46 to 3.61 | 1.38 | 0.29 | 0.974 | K 43% |
| 36 | 3.51 to 3.66 | 1.49 | 0.28 | 0.973 | K 46% |
| 37 | 3.59 to 3.73 | 1.46 | 0.24 | 0.972 | K 47% |
| 38 | 3.67 to 3.80 | 1.54 | 0.22 | 0.971 | K 50% |
| 39 | 3.72 to 3.85 | 1.43 | 0.29 | 0.970 | K 53% |
| 40 | 3.76 to 3.90 | 1.41 | 0.28 | 0.969 | K 52% |
| 41 | 3.81 to 3.99 | 1.42 | 0.24 | 0.968 | K 51% |
| 42 | 3.83 to 4.05 | 1.51 | 0.29 | 0.967 | K 51% |
| 43 | 3.95 to 4.15 | 1.55 | 0.24 | 0.966 | K 52% |
| 44 | 4.02 to 4.21 | 1.54 | 0.26 | 0.964 | K 52% |
| 45 | 4.15 to 4.32 | 1.79 | 0.25 | 0.963 | K 55% |
| 46 | 4.23 to 4.37 | 1.90 | 0.21 | 0.961 | K 55% |
| 47 | 4.31 to 4.47 | 1.94 | 0.25 | 0.960 | K 55% |
| 48 | 4.40 to 4.56 | 2.01 | 0.22 | 0.958 | K 57% |
| 49 | 4.49 to 4.62 | 2.05 | 0.25 | 0.957 | K 54% |
| 50 | 4.53 to 4.69 | 1.95 | 0.21 | 0.956 | K 55% |
| 51 | 4.61 to 4.75 | 1.95 | 0.19 | 0.954 | K 54% |
| 52 | 4.69 to 4.84 | 1.97 | 0.17 | 0.953 | K 54% |
| 53 | 4.76 to 4.93 | 1.96 | 0.18 | 0.952 | K 54% |
| 54 | 4.81 to 5.00 | 1.90 | 0.24 | 0.950 | K 54% |
| 55 | 4.91 to 5.08 | 1.93 | 0.27 | 0.949 | K 55% |
| 56 | 4.99 to 5.19 | 1.96 | 0.23 | 0.947 | K 52% |
| 57 | 5.09 to 5.24 | 2.05 | 0.13 | 0.945 | K 54% |
| 58 | 5.16 to 5.32 | 2.08 | 0.16 | 0.943 | K 56% |
| 59 | 5.23 to 5.39 | 2.11 | 0.18 | 0.942 | K 53% |
| 60 | 5.28 to 5.47 | 2.07 | 0.15 | 0.940 | K 52% |
| 61 | 5.37 to 5.58 | 2.10 | 0.20 | 0.938 | K 51% |
| 62 | 5.49 to 5.64 | 1.90 | 0.19 | 0.936 | K 54% |
| 63 | 5.59 to 5.71 | 1.94 | 0.16 | 0.934 | K 49% |
| 64 | 5.67 to 5.79 | 1.79 | 0.17 | 0.933 | K 47% |
| 65 | 5.75 to 5.90 | 1.86 | 0.16 | 0.931 | K 49% |
| 66 | 5.85 to 6.08 | 1.83 | 0.11 | 0.928 | K 50% |
| 67 | 5.95 to 6.28 | 1.77 | 0.15 | 0.924 | K 48% |
| 68 | 6.17 to 6.39 | 1.70 | 0.13 | 0.920 | O 54% |
| 69 | 6.25 to 6.65 | 1.54 | 0.09 | 0.916 | O 63% |
| 70 | 6.40 to 6.70 | 1.34 | 0.22 | 0.913 | O 67% |
| 71 | 6.78 to 7.17 | 0.73 | 0.10 | 0.903 | O 79% |
| 72 | 7.83 to 7.97 | 0.52 | 0.04 | 0.877 | O 68% |
| 73 | 10.60 to 10.67 | 0.28 | 0.00 | 0.790 | O 89% |
| 74 | 10.81 to 10.92 | 0.47 | 0.05 | 0.782 | O 90% |
| 75 | 10.90 to 11.13 | 0.47 | 0.05 | 0.778 | O 90% |
| 76 | 11.00 to 11.19 | 0.38 | 0.01 | 0.774 | O 90% |
| 77 | 11.16 to 11.28 | 0.38 | 0.05 | 0.770 | O 90% |
| 78 | 11.27 to 11.34 | 0.38 | 0.03 | 0.767 | O 90% |
| 79 | 11.31 to 11.43 | 0.30 | 0.05 | 0.765 | O 90% |
| 80 | 11.39 to 11.52 | 0.14 | 0.07 | 0.761 | O 90% |
| 81 | 11.87 to 12.01 | 0.39 | 0.03 | 0.744 | O 89% |
| 82 | 12.10 to 12.23 | 0.61 | 0.02 | 0.737 | O 91% |
| 83 | 12.13 to 12.34 | 0.60 | 0.02 | 0.734 | O 92% |
| 84 | 12.30 to 12.51 | 0.56 | 0.04 | 0.727 | O 89% |
| 85 | 12.72 to 12.97 | 0.08 | 0.02 | 0.712 | O 74% |
| 86 | 13.14 to 13.44 | 0.40 | 0.02 | 0.694 | O 76% |
| 87 | 13.30 to 13.68 | 0.41 | 0.02 | 0.691 | O 77% |
| 88 | 13.39 to 13.75 | 0.39 | 0.01 | 0.685 | O 77% |
| 89 | 13.89 to 14.44 | 0.19 | 0.03 | 0.665 | O 82% |
| 90 | 14.55 to 14.83 | 0.19 | 0.01 | 0.643 | O 80% |
| 91 | 21.40 to 21.94 | 0.34 | 0.02 | 0.399 | O 82% |
| 92 | 21.67 to 22.35 | 0.30 | 0.02 | 0.388 | O 82% |
| 93 | 22.18 to 22.68 | 0.30 | 0.02 | 0.376 | O 82% |
| 94 | 22.27 to 23.13 | 0.29 | 0.01 | 0.369 | O 82% |
| 95 | 22.90 to 23.20 | 0.27 | 0.02 | 0.358 | O 82% |
| 96 | 23.11 to 23.33 | 0.27 | 0.01 | 0.353 | O 82% |
| 97 | 23.30 to 23.49 | 0.28 | 0.02 | 0.348 | O 82% |
| 98 | 23.46 to 23.64 | 0.29 | 0.02 | 0.344 | O 82% |
| 99 | 23.54 to 23.81 | 0.27 | 0.02 | 0.340 | O 82% |
| 100 | 23.65 to 24.11 | 0.24 | 0.04 | 0.333 | O 82% |
| 101 | 23.89 to 24.51 | 0.26 | 0.03 | 0.324 | O 84% |
| 102 | 24.23 to 24.69 | 0.28 | 0.02 | 0.318 | O 84% |
| 103 | 24.73 to 24.84 | 0.24 | 0.01 | 0.310 | O 88% |
| 104 | 24.94 to 25.11 | 0.30 | 0.01 | 0.304 | O 88% |
| 105 | 25.05 to 25.18 | 0.25 | 0.04 | 0.301 | O 89% |
| 106 | 25.12 to 25.29 | 0.27 | 0.03 | 0.299 | O 88% |
| 107 | 25.21 to 25.46 | 0.30 | 0.02 | 0.296 | O 87% |
| 108 | 25.32 to 25.71 | 0.32 | 0.02 | 0.293 | O 86% |

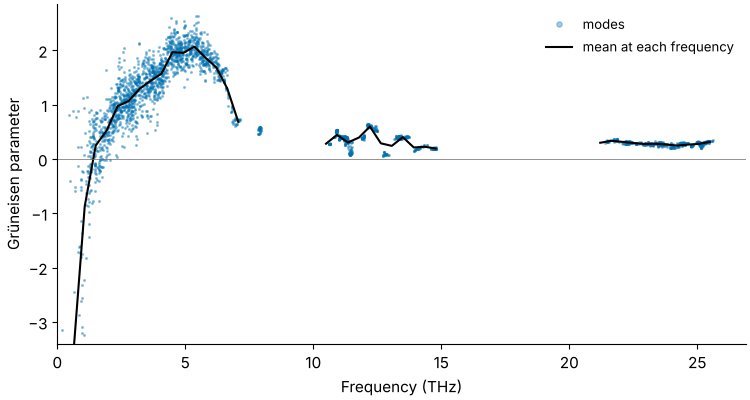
The volume Grüneisen parameters of 2,500 modes of S39 picked at random from the mesh, of which 21 lie outside the plot. A positive one softens as the crystal swells. Modes with a negative one hold 6.0% of the heat capacity at 300 K.

#### Expansion to first order

Warming at a fixed cell builds up a thermal pressure, positive in compression, whose slope with temperature is Σ c·γᵢ/V over the modes, where c is a mode's heat capacity. Letting the cell yield turns that into α = S·Σ c·γ/V. At 300 K, Cv = 2.4674 k per atom and V = 17.555 Å³ per atom, so Cv/V = 1.9406 MPa/K.

| Direction | γ, weighted by heat capacity | Thermal pressure's slope (MPa/K) | α (10⁻⁶/K) |
| --- | --- | --- | --- |
| xx | 1.168 | 2.266 | 25.67 |
| yy | 0.784 | 1.521 | 26.65 |
| zz | 0.849 | 1.648 | 4.56 |
| yz | −0.071 | −0.138 | −12.23 |
| xz | 0.039 | 0.075 | 4.93 |
| xy | −0.116 | −0.226 | −6.86 |

The first three add up to a volume coefficient of 56.9×10⁻⁶/K, and the shears are engineering strains. The tensor's principal values are 2.9, 22.9, 31.1×10⁻⁶/K. Zero-point motion alone swells the static cell by 0.89% in volume. The heat capacity at constant pressure adds T·V·α·C·α, which is 0.0419 k per atom at 300 K.

| T (K) | γ = αBV/Cv | α along a (10⁻⁶/K) | along b | along c | α volume | Volume over the static one (%) | Cp (J/(K mol of atoms)) |
| --- | --- | --- | --- | --- | --- | --- | --- |
| 30 | 0.020 | 7.48 | −0.09 | −7.37 | 0.24 | 0.881 | 3.601 |
| 40 | 0.375 | 9.67 | 3.85 | −6.83 | 6.88 | 0.885 | 5.537 |
| 50 | 0.578 | 11.79 | 7.82 | −5.73 | 14.01 | 0.895 | 7.327 |
| 75 | 0.805 | 16.04 | 15.41 | −2.74 | 28.73 | 0.950 | 10.795 |
| 100 | 0.878 | 18.86 | 19.81 | −0.51 | 38.10 | 1.034 | 13.146 |
| 125 | 0.899 | 20.76 | 22.35 | 1.00 | 43.99 | 1.138 | 14.855 |
| 150 | 0.899 | 22.10 | 23.88 | 2.04 | 47.87 | 1.253 | 16.186 |
| 200 | 0.880 | 23.86 | 25.50 | 3.38 | 52.53 | 1.505 | 18.205 |
| 250 | 0.857 | 24.95 | 26.27 | 4.21 | 55.19 | 1.775 | 19.706 |
| 300 | 0.837 | 25.67 | 26.69 | 4.77 | 56.89 | 2.055 | 20.863 |
| 350 | 0.821 | 26.18 | 26.94 | 5.18 | 58.04 | 2.343 | 21.766 |
| 400 | 0.808 | 26.55 | 27.10 | 5.48 | 58.86 | 2.635 | 22.477 |
| 450 | 0.798 | 26.82 | 27.20 | 5.71 | 59.47 | 2.931 | 23.044 |
| 500 | 0.791 | 27.02 | 27.28 | 5.88 | 59.92 | 3.230 | 23.505 |
| 600 | 0.780 | 27.31 | 27.37 | 6.13 | 60.55 | 3.832 | 24.204 |
| 700 | 0.773 | 27.49 | 27.43 | 6.29 | 60.95 | 4.440 | 24.713 |
| 800 | 0.769 | 27.62 | 27.47 | 6.40 | 61.22 | 5.051 | 25.107 |
| 900 | 0.765 | 27.70 | 27.49 | 6.48 | 61.41 | 5.664 | 25.428 |

Under 30 K the mesh is too coarse for the few modes that count. By 1000 K the strain from warming has passed 1.7% in the mean or 3% in one direction, and a theory of first order gives no value.

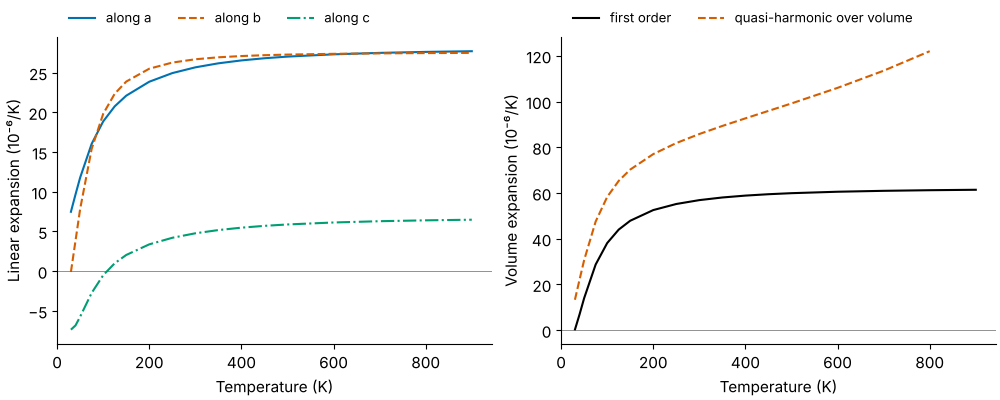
The coefficients of thermal expansion of S39, along the conventional cell's axes to first order (left) and of its volume (right). The first-order curves end before the strain from warming passes 1.7% in the mean or 3% in one direction. The quasi-harmonic curve ends where its least free energy leaves the volumes in the fit, or at 1,000 K.

#### The quasi-harmonic approximation over volume

At each of these volumes the cell's shape and the atoms were relaxed in the static potential, and the phonons were calculated again. Energies are in meV per atom, the static one being measured from the static minimum.

| Change (%) | Volume (Å³/atom) | Static energy | Static pressure (GPa) | Lowest mode (THz) | Mean (THz) | Phonons' free energy at 0 K | 300 K | 600 K | 900 K | In the fit |
| --- | --- | --- | --- | --- | --- | --- | --- | --- | --- | --- |
| −3.5 | 16.940 | 2.09 | 1.157 | 0.25i | 8.635 | 53.57 | 5.00 | −112.46 | −267.46 | no |
| −2.0 | 17.203 | 0.64 | 0.605 | 0.22i | 8.557 | 53.08 | 3.69 | −114.93 | −271.13 | no |
| −1.0 | 17.379 | 0.16 | 0.293 | 0.32i | 8.507 | 52.77 | 2.63 | −116.94 | −274.11 | yes |
| 0.0 | 17.555 | 0.00 | 0.000 | 0.25i | 8.461 | 52.49 | 1.91 | −118.31 | −276.14 | yes |
| 1.0 | 17.730 | 0.15 | −0.280 | 0.16i | 8.417 | 52.22 | 1.25 | −119.57 | −278.01 | yes |
| 2.0 | 17.906 | 0.61 | −0.540 | 0.14i | 8.371 | 51.93 | 0.39 | −121.21 | −280.46 | yes |
| 3.5 | 18.169 | 1.79 | −0.897 | 0.22i | 8.301 | 51.50 | −0.81 | −123.42 | −283.70 | yes |
| 5.0 | 18.432 | 3.51 | −1.208 | 0.13i | 8.227 | 51.04 | −2.20 | −126.07 | −287.63 | yes |
| 7.0 | 18.783 | 6.60 | −1.607 | 0.11i | 8.150 | 50.56 | −3.69 | −128.95 | −291.93 | yes |
| 9.5 | 19.222 | 11.60 | −2.022 | 0.13i | 8.055 | 49.97 | −5.55 | −132.48 | −297.17 | yes |

Modes that are imaginary or under 0.1 THz are left out of the sums, and take their entropy with them. So the fit uses the longest run of volumes round the static one in which a real lowest mode keeps a third of its frequency, the share that is left out changes by under 0.05%, the cell relaxed, and the results lie on smooth curves.

The static energy is fitted by a third-order Birch–Murnaghan curve, which gives the calculated pressures within 0.02 GPa, and the phonons' free energy by a parabola, which misses it at 300 K by at most 0.148 meV per atom. Their sum F is least at the equilibrium volume. There B = V·∂²F/∂V², α = (∂s/∂V)/B with s the entropy, and Cp = Cv + T·V·B·α².

| T (K) | Volume (Å³/atom) | B (GPa) | α volume (10⁻⁶/K) | The same to first order | Cp (J/(K mol of atoms)) |
| --- | --- | --- | --- | --- | --- |
| 0 | 17.7232 | 27.3 | 0.0 | 0.0 | 0.000 |
| 50 | 17.7334 | 27.1 | 30.6 | 14.0 | 7.448 |
| 75 | 17.7509 | 26.9 | 47.5 | 28.7 | 10.939 |
| 100 | 17.7748 | 26.7 | 58.3 | 38.1 | 13.298 |
| 125 | 17.8020 | 26.4 | 65.3 | 44.0 | 15.015 |
| 150 | 17.8325 | 26.1 | 70.2 | 47.9 | 16.359 |
| 200 | 17.8983 | 25.6 | 77.0 | 52.5 | 18.412 |
| 250 | 17.9698 | 25.0 | 81.8 | 55.2 | 19.960 |
| 300 | 18.0453 | 24.4 | 85.8 | 56.9 | 21.171 |
| 350 | 18.1246 | 23.9 | 89.3 | 58.0 | 22.136 |
| 400 | 18.2071 | 23.3 | 92.6 | 58.9 | 22.917 |
| 450 | 18.2933 | 22.7 | 95.9 | 59.5 | 23.566 |
| 500 | 18.3827 | 22.1 | 99.2 | 59.9 | 24.117 |
| 600 | 18.5720 | 20.8 | 106.0 | 60.6 | 25.036 |
| 700 | 18.7766 | 19.6 | 113.5 | 61.0 | 25.821 |
| 800 | 18.9988 | 18.3 | 122.0 | 61.2 | 26.566 |

By 900 K the least free energy has left the volumes in the fit, and no value is given.

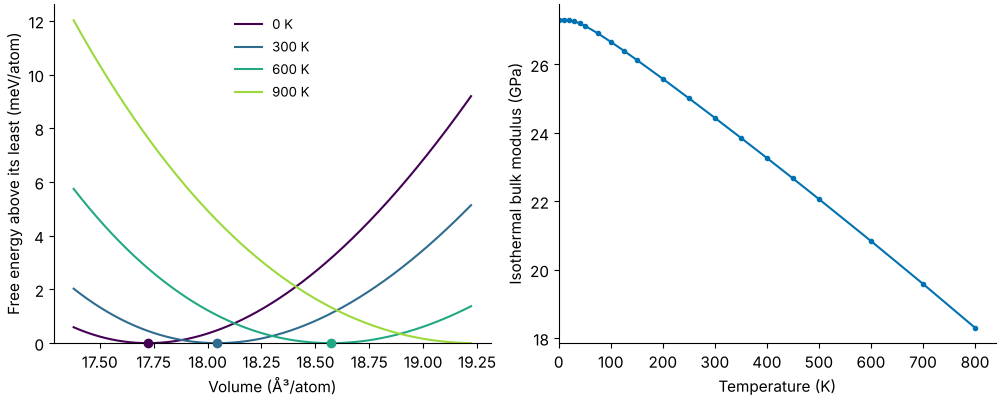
The fitted quasi-harmonic free energy of S39 against volume, each curve measured from its own lowest value, with a dot on each minimum that lies inside the range (left). The bulk modulus is the curvature at the minimum (right).

#### Error bars

The first-order calculation was repeated with a supercell of 144 atoms, a mesh of 8×8×4 and strains of ±1.0%. Its lowest mode is 0.31i THz. At 300 K the two runs give the following.

| Run | α along a (10⁻⁶/K) | along b | along c | α volume | γ = αBV/Cv | Static B (GPa) | Cp (J/(K mol of atoms)) | Entropy (J/(K mol of atoms)) |
| --- | --- | --- | --- | --- | --- | --- | --- | --- |
| Main | 25.67 | 26.69 | 4.77 | 56.89 | 0.84 | 28.54 | 20.86 | 30.28 |
| Repeated | 20.87 | 35.51 | 3.93 | 59.94 | 0.88 | 28.50 | 20.88 | 30.35 |

The fit over volume was repeated without an outer volume.

| Fit | B (GPa) | α volume (10⁻⁶/K) |
| --- | --- | --- |
| All volumes | 24.44 | 85.79 |
| Without the smallest | 24.90 | 86.25 |
| Without the largest | 22.96 | 92.03 |

| Value | Source | Arithmetic | Change |
| --- | --- | --- | --- |
| Volume expansion, first order (10⁻⁶/K) | supercell, mesh and strain | 59.94 − 56.89 | 3.05 |
| Volume expansion, first order (10⁻⁶/K) | the two theories | 85.79 − 56.89 | 28.90 |
| Volume expansion, quasi-harmonic over volume (10⁻⁶/K) | the two theories | 56.89 − 85.79 | −28.90 |
| Volume expansion, quasi-harmonic over volume (10⁻⁶/K) | the fit's range | 92.03 − 85.79 | 6.24 |
| Grüneisen parameter, αBV/Cv | supercell, mesh and strain | 0.88 − 0.84 | 0.04 |
| Grüneisen parameter, αBV/Cv | the two theories | 28.90 × 0.0147, which is BV/Cv in 10⁶ K | 0.42 |
| Cp (J/(K mol of atoms)) | supercell, mesh and strain | 20.88 − 20.86 | 0.02 |
| Cp (J/(K mol of atoms)) | the expansion's bar | 2 × 29.06/56.89 × 0.35, which is Cp − Cv | 0.36 |
| Vibrational entropy (J/(K mol of atoms)) | supercell, mesh and strain | 30.35 − 30.28 | 0.07 |
| Static bulk modulus (GPa) | supercell, mesh and strain | 28.50 − 28.54 | −0.04 |
| Bulk modulus, quasi-harmonic over volume (GPa) | the fit's range | 22.96 − 24.44 | −1.48 |

A value's bar is the root of the sum of the squares of its changes, and at least one in the last place that is printed.

### The polymorph's values

| At 300 K | Value | Error bar | The bar covers |
| --- | --- | --- | --- |
| Volume expansion, first order (10⁻⁶/K) | 56.9 | ±29.1 | supercell, mesh and strain; the two theories |
| Volume expansion, quasi-harmonic over volume (10⁻⁶/K) | 85.8 | ±29.6 | the two theories; the fit's range |
| Grüneisen parameter, αBV/Cv | 0.84 | ±0.42 | supercell, mesh and strain; the two theories |
| Cp (J/(K mol of atoms)) | 20.86 | ±0.36 | supercell, mesh and strain; the expansion's bar |
| Vibrational entropy (J/(K mol of atoms)) | 30.28 | ±0.07 | supercell, mesh and strain |
| Static bulk modulus (GPa) | 28.5 | ±0.1 | supercell, mesh and strain |
| Bulk modulus, quasi-harmonic over volume (GPa) | 24.4 | ±1.5 | the fit's range |
| Cp (J/(g K)) | 0.523 | ±0.009 | supercell, mesh and strain; the expansion's bar |
| Debye temperature of the hot limit, from the mean square frequency (K) | 709 | not calculated | nothing |

The linear expansion of S39 at 300 K, to first order and in 10⁻⁶/K, is:

| Run | Along a | Along b | Along c | Least principal value | Middle | Greatest |
| --- | --- | --- | --- | --- | --- | --- |
| Main | 25.7 | 26.7 | 4.8 | 2.9 | 22.9 | 31.1 |
| Repeated with other settings | 20.9 | 35.5 | 3.9 | 3.5 | 15.9 | 40.5 |

As a test, six supercells were drawn from the harmonic phonons' own distribution of displacements, with zero-point motion. This is the rms force that the harmonic constants miss in them, as a share of the whole, at the first of 100, 300 and 600 K where it passes 40%. A large share need not shift an element's mean frequency much.

| T (K) | All atoms of S39 | O | K | Se | Ag |
| --- | --- | --- | --- | --- | --- |
| 300 | 48% | 51% | 42% | 41% | 69% |

No bar covers anharmonicity beyond the quasi-harmonic level or the functional's error. Even at 100 K the two routes give 38.1 and 58.3 × 10⁻⁶/K for S39, so their difference may be partly numerical. With the force constants interpolated between the supercell's own wave vectors, S39 has imaginary modes down to 0.29i THz, which are left out of any sum that meets them. At q = (1/8, 0, 1/2) in the conventional cell's reciprocal axes, interpolation gives 0.29i THz, and a supercell that holds that wave vector gives 0.49 THz. So that mode is an artefact of the interpolation. In S39 48% of the rms force at 300 K isn't harmonic, so its values at that temperature and above are rough. No separate long-range electric term is added to the phonons, so the splitting of longitudinal from transverse optical modes is missing at Γ and rough near it. Values above room temperature assume that the phase survives.

The route over volume fits a parabola to the phonons' free energy and entropy. On the same volumes, other polynomials give:

| T (K) | Fit | Volume expansion (10⁻⁶/K) | Bulk modulus (GPa) |
| --- | --- | --- | --- |
| 600 | Parabola, as above | 106.0 | 20.8 |
| 600 | Cubic | 89.5 | 25.5 |
| 600 | Quartic | 88.4 | 25.9 |

So these quasi-harmonic values hang on the fit's order, which no bar covers. The higher orders also follow the noise more, so they don't replace the parabola's.

## Thermal conductivity of the lattice of polymorph S39

The phonons here are calculated in the learned interatomic potential that was used for the structure search.

Phonons carry heat in two ways. Each mode travels as a particle until it is scattered, which gives κ = Σ c·v·v·τ/V from its heat capacity c, group velocity v and lifetime τ. Where branches lie closer together than their widths, heat also passes between them like a wave. That second part, the coherence, comes from the terms of the Green–Kubo formula that join two different branches at one wave vector, each weighted by a Lorentzian of their difference in frequency with the sum of their widths. It is negligible in simple crystals, but its share grows with temperature, and it can dominate in large or soft cells. Both need the modes' widths, and so the cubic part of the energy.

### Polymorph S39

The structure (36 atoms in the primitive cell) is at rest in the potential, and its harmonic constants come from a supercell of 288 atoms.

#### How anharmonic it is

Six supercells were drawn at each temperature from the harmonic phonons' own distribution of displacements, with zero-point motion and without modes under 0.3 THz. The measure is the rms of the force that the harmonic constants miss, over the rms of the whole force. Perturbation theory is taken here to be rough where that passes 0.4.

| T (K) | All atoms | O | K | Se | Ag |
| --- | --- | --- | --- | --- | --- |
| 100 | 0.233 | 0.247 | 0.254 | 0.215 | 0.277 |
| 300 | 0.477 | 0.515 | 0.417 | 0.406 | 0.688 |
| 600 | 0.676 | 0.724 | 0.657 | 0.534 | 0.907 |

#### Third-order force constants

Each atom of the primitive cell was moved by ±0.03 Å along each axis, together with each atom within 5.55 Å of it, in a supercell of 144 atoms. That took 52,200 supercells. From the force F on a third atom, Φ = −[F(+,+) − F(+,−) − F(−,+) + F(−,−)]/(4h²), where h is the step. The constants were kept for the 28,464 ordered sets of three atoms, the first in the primitive cell, that all lie within that range of one another. They should not depend on the order of the three, and averaging over the orders changed them by 0.32%. They should also sum to zero over any one atom, since moving the whole crystal costs nothing. The cut-off breaks that rule slightly, and restoring it changed them by 0.33%.

#### Widths

A mode decays into two others, or merges with one, at a rate given by the golden rule, and its width is that rate over 2π. The sum runs over a mesh of 144 wave vectors, of which 74 are distinct, with tetrahedra for the conservation of energy. Natural isotopes add a width that doesn't depend on temperature. Widths here are full widths in THz, and a lifetime is τ = 1/(2π × width). These are the optical modes at Γ. The rule fails for a mode that is wider than its frequency, and overstates the isotopes' width in a flat branch. No separate long-range electric term is added to the phonons, so the splitting of longitudinal from transverse optical modes is missing at Γ and rough near it.

| Mode | THz | Width at 100 K | 300 K | 600 K | From isotopes | Lifetime at 300 K (ps) |
| --- | --- | --- | --- | --- | --- | --- |
| 4 | 0.54 | 0.1379 | 0.4344 | overdamped | 0.0000 | 0.366 |
| 5 | 0.94 | 0.0652 | 0.2137 | 0.4314 | 0.0000 | 0.745 |
| 6 | 1.13 | 0.1006 | 0.3218 | 0.6481 | 0.0001 | 0.494 |
| 7 | 1.22 | 0.0366 | 0.1200 | 0.2424 | 0.0001 | 1.32 |
| 8 | 1.27 | 0.1383 | 0.4355 | 0.8756 | 0.0002 | 0.365 |
| 9 | 1.28 | 0.0860 | 0.2764 | 0.5570 | 0.0001 | 0.575 |
| 10 | 1.47 | 0.0448 | 0.1476 | 0.2985 | 0.0001 | 1.08 |
| 11 | 1.66 | 0.0736 | 0.2358 | 0.4753 | 0.0002 | 0.674 |
| 12 | 1.71 | 0.1374 | 0.4457 | 0.8990 | 0.0001 | 0.357 |
| 13 | 1.92 | 0.1008 | 0.3337 | 0.6744 | 0.0002 | 0.477 |
| 14 | 1.93 | 0.1134 | 0.3623 | 0.7297 | 0.0003 | 0.439 |
| 15 | 2.04 | 0.1168 | 0.3769 | 0.7601 | 0.0004 | 0.422 |
| 16 | 2.07 | 0.0846 | 0.2685 | 0.5406 | 0.0003 | 0.592 |
| 17 | 2.19 | 0.0547 | 0.1843 | 0.3734 | 0.0005 | 0.861 |
| 18 | 2.26 | 0.0748 | 0.2438 | 0.4920 | 0.0006 | 0.651 |
| 19 | 2.37 | 0.1100 | 0.3464 | 0.6969 | 0.0003 | 0.459 |
| 20 | 2.53 | 0.0741 | 0.2416 | 0.4877 | 0.0004 | 0.658 |
| 21 | 2.54 | 0.0657 | 0.2143 | 0.4327 | 0.0005 | 0.741 |
| 22 | 2.61 | 0.1136 | 0.3691 | 0.7447 | 0.0009 | 0.430 |
| 23 | 2.67 | 0.1348 | 0.4313 | 0.8688 | 0.0008 | 0.368 |
| 24 | 2.73 | 0.0927 | 0.2995 | 0.6041 | 0.0010 | 0.530 |
| 25 | 2.77 | 0.0892 | 0.2813 | 0.5659 | 0.0004 | 0.565 |
| 26 | 2.84 | 0.1187 | 0.3834 | 0.7733 | 0.0003 | 0.415 |
| 27 | 2.86 | 0.1201 | 0.3877 | 0.7818 | 0.0011 | 0.409 |
| 28 | 2.99 | 0.2790 | 0.8813 | 1.7724 | 0.0011 | 0.180 |
| 29 | 3.10 | 0.1108 | 0.3612 | 0.7292 | 0.0007 | 0.440 |
| 30 | 3.21 | 0.0912 | 0.2922 | 0.5887 | 0.0006 | 0.544 |
| 31 | 3.23 | 0.1231 | 0.3904 | 0.7857 | 0.0010 | 0.407 |
| 32 | 3.31 | 0.1182 | 0.3774 | 0.7602 | 0.0008 | 0.421 |
| 33 | 3.34 | 0.1389 | 0.4426 | 0.8914 | 0.0000 | 0.360 |
| 34 | 3.38 | 0.2514 | 0.7840 | 1.5750 | 0.0010 | 0.203 |
| 35 | 3.48 | 0.1175 | 0.3724 | 0.7498 | 0.0015 | 0.426 |
| 36 | 3.49 | 0.0868 | 0.2760 | 0.5558 | 0.0010 | 0.575 |
| 37 | 3.58 | 0.2437 | 0.7424 | 1.4883 | 0.0006 | 0.214 |
| 38 | 3.69 | 0.1547 | 0.4762 | 0.9558 | 0.0012 | 0.333 |
| 39 | 3.75 | 0.1362 | 0.4244 | 0.8549 | 0.0012 | 0.374 |
| 40 | 3.78 | 0.2453 | 0.7310 | 1.4617 | 0.0030 | 0.217 |
| 41 | 3.81 | 0.2856 | 0.8426 | 1.6829 | 0.0017 | 0.189 |
| 42 | 3.83 | 0.6849 | 2.0057 | overdamped | 0.0020 | 0.0793 |
| 43 | 4.01 | 0.2284 | 0.6770 | 1.3529 | 0.0022 | 0.234 |
| 44 | 4.14 | 0.2058 | 0.6174 | 1.2358 | 0.0007 | 0.258 |
| 45 | 4.17 | 0.1471 | 0.4469 | 0.8956 | 0.0010 | 0.355 |
| 46 | 4.24 | 0.1428 | 0.4284 | 0.8575 | 0.0016 | 0.370 |
| 47 | 4.31 | 0.0984 | 0.2964 | 0.5935 | 0.0043 | 0.529 |
| 48 | 4.49 | 0.1534 | 0.4593 | 0.9192 | 0.0027 | 0.345 |
| 49 | 4.56 | 0.1532 | 0.4581 | 0.9169 | 0.0019 | 0.346 |
| 50 | 4.58 | 0.1349 | 0.3979 | 0.7953 | 0.0020 | 0.398 |
| 51 | 4.61 | 0.1461 | 0.4353 | 0.8708 | 0.0021 | 0.364 |
| 52 | 4.77 | 0.1215 | 0.3616 | 0.7234 | 0.0014 | 0.438 |
| 53 | 4.79 | 0.1663 | 0.5038 | 1.0117 | 0.0012 | 0.315 |
| 54 | 4.88 | 0.1217 | 0.3783 | 0.7630 | 0.0029 | 0.417 |
| 55 | 4.97 | 0.1255 | 0.3776 | 0.7576 | 0.0030 | 0.418 |
| 56 | 5.05 | 0.1269 | 0.3795 | 0.7610 | 0.0029 | 0.416 |
| 57 | 5.16 | 0.2475 | 0.7363 | 1.4736 | 0.0019 | 0.216 |
| 58 | 5.24 | 0.1232 | 0.3700 | 0.7431 | 0.0028 | 0.427 |
| 59 | 5.26 | 0.1374 | 0.4110 | 0.8251 | 0.0052 | 0.382 |
| 60 | 5.31 | 0.1513 | 0.4429 | 0.8856 | 0.0027 | 0.357 |
| 61 | 5.47 | 0.1898 | 0.5526 | 1.1050 | 0.0011 | 0.287 |
| 62 | 5.58 | 0.1192 | 0.3581 | 0.7194 | 0.0059 | 0.437 |
| 63 | 5.67 | 0.1250 | 0.3681 | 0.7381 | 0.0054 | 0.426 |
| 64 | 5.73 | 0.2862 | 0.8393 | 1.6817 | 0.0044 | 0.189 |
| 65 | 5.83 | 0.2011 | 0.5870 | 1.1752 | 0.0021 | 0.270 |
| 66 | 5.95 | 0.1447 | 0.4261 | 0.8549 | 0.0033 | 0.371 |
| 67 | 5.97 | 0.1816 | 0.5418 | 1.0903 | 0.0010 | 0.293 |
| 68 | 6.34 | 0.3063 | 0.8706 | 1.7395 | 0.0011 | 0.183 |
| 69 | 6.66 | 0.3106 | 0.8838 | 1.7684 | 0.0006 | 0.180 |
| 70 | 6.69 | 0.2652 | 0.7590 | 1.5250 | 0.0005 | 0.210 |
| 71 | 6.86 | 0.2970 | 0.8877 | 1.8079 | 0.0011 | 0.179 |
| 72 | 7.82 | 0.1440 | 0.4992 | 1.0740 | 0.0000 | 0.319 |
| 73 | 10.67 | 0.0962 | 0.2488 | 0.4945 | 0.0307 | 0.569 |
| 74 | 10.82 | 0.0962 | 0.2158 | 0.4177 | 0.0093 | 0.707 |
| 75 | 10.90 | 0.1546 | 0.3753 | 0.7374 | 0.0447 | 0.379 |
| 76 | 10.99 | 0.0924 | 0.2025 | 0.3903 | 0.0031 | 0.774 |
| 77 | 11.23 | 0.1751 | 0.4106 | 0.8072 | 0.0227 | 0.367 |
| 78 | 11.34 | 0.0560 | 0.1265 | 0.2459 | 0.0067 | 1.19 |
| 79 | 11.39 | 0.0905 | 0.2092 | 0.4084 | 0.0064 | 0.738 |
| 80 | 11.50 | 0.0683 | 0.1567 | 0.3063 | 0.0086 | 0.963 |
| 81 | 11.88 | 0.1159 | 0.2784 | 0.5459 | 0.0036 | 0.564 |
| 82 | 12.10 | 0.1315 | 0.3065 | 0.6021 | 0.0017 | 0.516 |
| 83 | 12.24 | 0.1256 | 0.2872 | 0.5600 | 0.0101 | 0.535 |
| 84 | 12.35 | 0.1544 | 0.3778 | 0.7450 | 0.0071 | 0.414 |
| 85 | 12.75 | 0.1050 | 0.2362 | 0.4566 | 0.0462 | 0.564 |
| 86 | 13.13 | 0.0261 | 0.0610 | 0.1186 | 0.0000 | 2.61 |
| 87 | 13.31 | 0.0446 | 0.1041 | 0.2017 | 0.0573 | 0.986 |
| 88 | 13.66 | 0.0169 | 0.0408 | 0.0800 | 0.0175 | 2.73 |
| 89 | 14.17 | 0.0934 | 0.2601 | 0.5403 | 0.0083 | 0.593 |
| 90 | 14.55 | 0.2146 | 0.4420 | 0.8473 | 0.0000 | 0.360 |
| 91 | 21.45 | 0.4815 | 0.7976 | 1.4287 | 0.0203 | 0.195 |
| 92 | 21.68 | 0.0833 | 0.1817 | 0.3485 | 0.0169 | 0.802 |
| 93 | 22.17 | 0.0413 | 0.1209 | 0.2443 | 0.0056 | 1.26 |
| 94 | 22.29 | 0.0301 | 0.1015 | 0.2090 | 0.0267 | 1.24 |
| 95 | 22.99 | 0.0573 | 0.1607 | 0.3219 | 0.0204 | 0.879 |
| 96 | 23.19 | 0.0306 | 0.0960 | 0.1950 | 0.0298 | 1.27 |
| 97 | 23.39 | 0.0324 | 0.0857 | 0.1696 | 0.0443 | 1.22 |
| 98 | 23.47 | 0.0228 | 0.0760 | 0.1562 | 0.0201 | 1.66 |
| 99 | 23.53 | 0.0685 | 0.1615 | 0.3122 | 0.0295 | 0.834 |
| 100 | 23.64 | 0.0181 | 0.0617 | 0.1269 | 0.0528 | 1.39 |
| 101 | 24.21 | 0.0594 | 0.1356 | 0.2589 | 0.0055 | 1.13 |
| 102 | 24.56 | 0.0560 | 0.1314 | 0.2519 | 0.0120 | 1.11 |
| 103 | 24.77 | 0.0331 | 0.0796 | 0.1529 | 0.2088 | 0.552 |
| 104 | 24.98 | 0.0407 | 0.1017 | 0.1968 | 0.0301 | 1.21 |
| 105 | 25.13 | 0.0388 | 0.0928 | 0.1777 | 0.1781 | 0.588 |
| 106 | 25.29 | 0.0418 | 0.0985 | 0.1879 | 0.0252 | 1.29 |
| 107 | 25.49 | 0.0467 | 0.1127 | 0.2160 | 0.0115 | 1.28 |
| 108 | 25.62 | 0.0503 | 0.1153 | 0.2191 | 0.0070 | 1.30 |

Over the whole mesh at 300 K, with the branches numbered by frequency and the means weighted by heat capacity:

| Branch | Mean THz | Heat capacity (kJ/(m³ K)) | Mean speed (km/s) | Mean width (THz) | Particle conductivity (mW/(m K)) |
| --- | --- | --- | --- | --- | --- |
| 1 | 0.70 | 20.8 | 1.009 | 0.4002 | 11.9 |
| 2 | 0.84 | 21.7 | 0.894 | 0.3184 | 8.7 |
| 3 | 1.02 | 21.6 | 0.880 | 0.2124 | 12.1 |
| 4 | 1.12 | 21.8 | 0.694 | 0.2715 | 3.4 |
| 5 | 1.22 | 21.8 | 0.703 | 0.1801 | 6.6 |
| 6 | 1.33 | 21.8 | 0.607 | 0.2243 | 4.3 |
| 7 | 1.41 | 21.8 | 0.449 | 0.2328 | 1.4 |
| 8 | 1.50 | 21.7 | 0.482 | 0.2461 | 1.9 |
| 9 | 1.59 | 21.7 | 0.560 | 0.2534 | 2.1 |
| 10 | 1.68 | 21.7 | 0.482 | 0.2382 | 1.5 |
| 11 | 1.76 | 21.7 | 0.482 | 0.2809 | 1.5 |
| 12 | 1.84 | 21.7 | 0.458 | 0.3089 | 1.1 |
| 13 | 1.92 | 21.7 | 0.437 | 0.2735 | 1.1 |
| 14 | 2.01 | 21.7 | 0.373 | 0.2688 | 0.8 |
| 15 | 2.10 | 21.6 | 0.392 | 0.2966 | 0.8 |
| 16 | 2.18 | 21.6 | 0.374 | 0.2815 | 0.8 |
| 17 | 2.25 | 21.6 | 0.328 | 0.2924 | 0.5 |
| 18 | 2.31 | 21.6 | 0.334 | 0.3081 | 0.6 |
| 19 | 2.39 | 21.6 | 0.343 | 0.3501 | 0.5 |
| 20 | 2.47 | 21.6 | 0.321 | 0.3128 | 0.5 |
| 21 | 2.54 | 21.5 | 0.329 | 0.3287 | 0.5 |
| 22 | 2.61 | 21.5 | 0.315 | 0.3156 | 0.5 |
| 23 | 2.68 | 21.5 | 0.256 | 0.3274 | 0.3 |
| 24 | 2.74 | 21.5 | 0.284 | 0.3302 | 0.3 |
| 25 | 2.81 | 21.5 | 0.278 | 0.3447 | 0.3 |
| 26 | 2.87 | 21.5 | 0.279 | 0.4465 | 0.3 |
| 27 | 2.93 | 21.5 | 0.330 | 0.4716 | 0.3 |
| 28 | 3.00 | 21.4 | 0.329 | 0.5759 | 0.3 |
| 29 | 3.06 | 21.4 | 0.370 | 0.5833 | 0.4 |
| 30 | 3.14 | 21.4 | 0.313 | 0.5208 | 0.3 |
| 31 | 3.22 | 21.4 | 0.277 | 0.4532 | 0.3 |
| 32 | 3.30 | 21.3 | 0.292 | 0.4603 | 0.3 |
| 33 | 3.39 | 21.3 | 0.358 | 0.4420 | 0.4 |
| 34 | 3.46 | 21.3 | 0.334 | 0.5291 | 0.3 |
| 35 | 3.53 | 21.3 | 0.310 | 0.5441 | 0.3 |
| 36 | 3.61 | 21.3 | 0.292 | 0.4865 | 0.3 |
| 37 | 3.67 | 21.2 | 0.302 | 0.5047 | 0.3 |
| 38 | 3.73 | 21.2 | 0.245 | 0.4784 | 0.2 |
| 39 | 3.79 | 21.2 | 0.247 | 0.6169 | 0.2 |
| 40 | 3.84 | 21.2 | 0.268 | 0.6643 | 0.2 |
| 41 | 3.90 | 21.2 | 0.300 | 0.7324 | 0.2 |
| 42 | 3.97 | 21.1 | 0.364 | 0.7831 | 0.3 |
| 43 | 4.05 | 21.1 | 0.306 | 0.6288 | 0.2 |
| 44 | 4.13 | 21.1 | 0.354 | 0.6113 | 0.3 |
| 45 | 4.23 | 21.0 | 0.314 | 0.4806 | 0.3 |
| 46 | 4.31 | 21.0 | 0.284 | 0.4455 | 0.3 |
| 47 | 4.40 | 21.0 | 0.292 | 0.4869 | 0.3 |
| 48 | 4.48 | 20.9 | 0.290 | 0.4902 | 0.2 |
| 49 | 4.55 | 20.9 | 0.300 | 0.4775 | 0.3 |
| 50 | 4.61 | 20.9 | 0.324 | 0.4610 | 0.3 |
| 51 | 4.68 | 20.9 | 0.313 | 0.4620 | 0.3 |
| 52 | 4.75 | 20.8 | 0.269 | 0.4562 | 0.2 |
| 53 | 4.83 | 20.8 | 0.294 | 0.4642 | 0.3 |
| 54 | 4.90 | 20.8 | 0.345 | 0.4583 | 0.3 |
| 55 | 4.99 | 20.7 | 0.283 | 0.4891 | 0.2 |
| 56 | 5.07 | 20.7 | 0.295 | 0.4728 | 0.3 |
| 57 | 5.16 | 20.6 | 0.259 | 0.4660 | 0.2 |
| 58 | 5.24 | 20.6 | 0.270 | 0.4188 | 0.2 |
| 59 | 5.31 | 20.6 | 0.269 | 0.4294 | 0.2 |
| 60 | 5.40 | 20.5 | 0.252 | 0.4901 | 0.2 |
| 61 | 5.49 | 20.5 | 0.320 | 0.4964 | 0.3 |
| 62 | 5.58 | 20.5 | 0.342 | 0.4882 | 0.3 |
| 63 | 5.66 | 20.4 | 0.250 | 0.5396 | 0.2 |
| 64 | 5.73 | 20.4 | 0.219 | 0.5572 | 0.1 |
| 65 | 5.82 | 20.3 | 0.323 | 0.5688 | 0.2 |
| 66 | 5.94 | 20.3 | 0.367 | 0.5649 | 0.3 |
| 67 | 6.11 | 20.2 | 0.452 | 0.5805 | 0.5 |
| 68 | 6.28 | 20.1 | 0.312 | 0.6934 | 0.2 |
| 69 | 6.44 | 20.0 | 0.376 | 0.7652 | 0.2 |
| 70 | 6.56 | 19.9 | 0.349 | 0.9145 | 0.2 |
| 71 | 6.94 | 19.7 | 0.416 | 0.7229 | 0.3 |
| 72 | 7.90 | 19.2 | 0.208 | 0.5518 | 0.1 |
| 73 | 10.64 | 17.3 | 0.111 | 0.3250 | 0.0 |
| 74 | 10.88 | 17.1 | 0.125 | 0.3468 | 0.1 |
| 75 | 10.98 | 17.0 | 0.222 | 0.2771 | 0.3 |
| 76 | 11.09 | 16.9 | 0.192 | 0.2034 | 0.2 |
| 77 | 11.21 | 16.8 | 0.138 | 0.2039 | 0.1 |
| 78 | 11.30 | 16.8 | 0.105 | 0.1715 | 0.1 |
| 79 | 11.36 | 16.7 | 0.135 | 0.2268 | 0.1 |
| 80 | 11.46 | 16.6 | 0.143 | 0.2821 | 0.1 |
| 81 | 11.95 | 16.3 | 0.190 | 0.3025 | 0.1 |
| 82 | 12.14 | 16.1 | 0.135 | 0.3483 | 0.1 |
| 83 | 12.23 | 16.0 | 0.236 | 0.3148 | 0.2 |
| 84 | 12.42 | 15.9 | 0.223 | 0.3127 | 0.2 |
| 85 | 12.83 | 15.6 | 0.276 | 0.3036 | 0.2 |
| 86 | 13.31 | 15.2 | 0.318 | 0.1045 | 1.8 |
| 87 | 13.42 | 15.1 | 0.369 | 0.1013 | 1.9 |
| 88 | 13.57 | 15.0 | 0.376 | 0.0676 | 1.9 |
| 89 | 14.10 | 14.5 | 0.508 | 0.3904 | 0.8 |
| 90 | 14.70 | 14.1 | 0.293 | 0.8282 | 0.1 |
| 91 | 21.69 | 8.7 | 0.593 | 1.0508 | 0.3 |
| 92 | 22.04 | 8.5 | 0.684 | 0.5842 | 0.6 |
| 93 | 22.45 | 8.2 | 0.541 | 0.1903 | 1.4 |
| 94 | 22.67 | 8.1 | 0.905 | 0.1599 | 3.0 |
| 95 | 23.05 | 7.8 | 0.466 | 0.1641 | 0.7 |
| 96 | 23.21 | 7.7 | 0.333 | 0.1507 | 0.4 |
| 97 | 23.41 | 7.6 | 0.263 | 0.1352 | 0.3 |
| 98 | 23.54 | 7.5 | 0.271 | 0.1502 | 0.3 |
| 99 | 23.67 | 7.4 | 0.359 | 0.1363 | 0.5 |
| 100 | 23.93 | 7.3 | 0.593 | 0.1614 | 1.8 |
| 101 | 24.25 | 7.1 | 0.746 | 0.1486 | 2.0 |
| 102 | 24.49 | 6.9 | 0.505 | 0.1453 | 0.8 |
| 103 | 24.77 | 6.8 | 0.137 | 0.2394 | 0.1 |
| 104 | 25.01 | 6.6 | 0.306 | 0.1470 | 0.3 |
| 105 | 25.12 | 6.6 | 0.212 | 0.1683 | 0.1 |
| 106 | 25.21 | 6.5 | 0.305 | 0.1414 | 0.3 |
| 107 | 25.32 | 6.5 | 0.332 | 0.1388 | 0.4 |
| 108 | 25.44 | 6.4 | 0.359 | 0.1599 | 0.4 |

The heat capacity comes to 1.94 MJ/(m³ K), and the last column to 0.0987 W/(m K). The mean mode moves at 0.35 km/s and has a width of 0.41 THz, against a mean spacing between branches of 25.71/108 = 0.24 THz. Weighted by the particle conductivity, the median speed is 0.99 km/s, the median lifetime 1.0 ps and the median mean free path 0.95 nm.

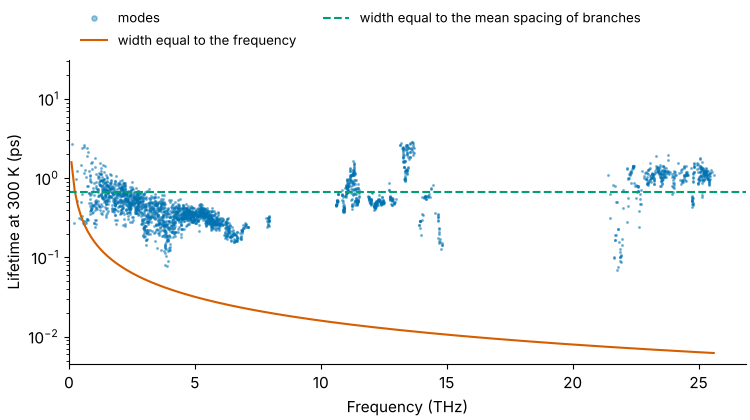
The lifetimes at 300 K of 2,500 modes of S39, picked at random from the mesh's distinct wave vectors. Modes below the dashed line overlap their neighbours, as do some above it where branches crowd. Below the solid line a mode would hardly oscillate, and 5 of those drawn lie there.

#### The conductivity

Conductivities are in W/(m K). x, y and z are the Cartesian axes in which the conventional cell's unit vectors are a = (1.000, 0.000, 0.000), b = (−0.005, 1.000, 0.000), c = (−0.172, −0.036, 0.985).

| T (K) | xx | yy | zz | yz | xz | xy | Mean as particles | Mean between branches | Mean in total | Width ÷ frequency, capped at 100%, mean by heat capacity |
| --- | --- | --- | --- | --- | --- | --- | --- | --- | --- | --- |
| 50 | 0.743 | 0.606 | 0.409 | 0.046 | −0.127 | −0.058 | 0.461 | 0.125 | 0.586 | 2.4% |
| 100 | 0.577 | 0.458 | 0.449 | 0.027 | −0.064 | −0.038 | 0.230 | 0.265 | 0.495 | 4.7% |
| 150 | 0.551 | 0.431 | 0.478 | 0.022 | −0.048 | −0.034 | 0.160 | 0.327 | 0.487 | 6.6% |
| 200 | 0.549 | 0.421 | 0.498 | 0.021 | −0.041 | −0.032 | 0.128 | 0.361 | 0.489 | 8.3% |
| 300 | 0.558 | 0.412 | 0.528 | 0.020 | −0.035 | −0.031 | 0.099 | 0.401 | 0.499 | 11.5% |
| 400 | 0.565 | 0.407 | 0.546 | 0.020 | −0.032 | −0.031 | 0.082 | 0.424 | 0.506 | 14.5% |
| 500 | 0.568 | 0.401 | 0.559 | 0.019 | −0.030 | −0.032 | 0.070 | 0.439 | 0.509 | 17.5% |
| 600 | 0.569 | 0.396 | 0.567 | 0.018 | −0.029 | −0.032 | 0.061 | 0.450 | 0.511 | 20.5% |
| 750 | 0.572 | 0.390 | 0.576 | 0.017 | −0.028 | −0.032 | 0.051 | 0.462 | 0.512 | 25.0% |
| 900 | 0.574 | 0.384 | 0.583 | 0.015 | −0.027 | −0.033 | 0.043 | 0.471 | 0.514 | 29.4% |

At 300 K the principal values are 0.405, 0.505 and 0.589, and the terms between branches give 80% of the mean. From 300 to 600 K the mean goes as T to the power 0.03, where particles with a classical heat capacity would give −1. The value at 50 K hangs on few modes, and is the least sure.

With the heat capacity C, the mean conductivity gives the diffusivity κ/C, which sets how fast a change of temperature spreads, and the effusivity √(κC), which sets how much heat a surface takes up.

| T (K) | κ (W/(m K)) | C (MJ/(m³ K)) | Diffusivity (mm²/s) | Effusivity (W √s/(m² K)) |
| --- | --- | --- | --- | --- |
| 100 | 0.495 | 1.24 | 0.400 | 780 |
| 300 | 0.499 | 1.94 | 0.257 | 980 |
| 600 | 0.511 | 2.21 | 0.231 | 1060 |

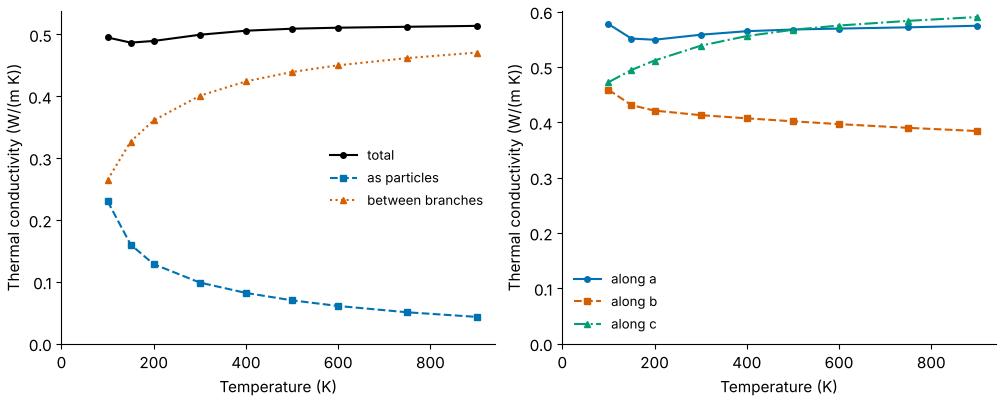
The lattice's thermal conductivity of S39, from the first run (on a mesh, with Lorentzian lines), as the mean over directions with its two parts (left), and in total along the conventional cell's axes (right).

#### Which phonons carry it

| Frequency (THz) | Particle conductivity at 300 K (mW/(m K)) |
| --- | --- |
| 0.00 to 1.29 | 45.8 |
| 1.29 to 2.57 | 16.9 |
| 2.57 to 3.86 | 5.7 |
| 3.86 to 5.14 | 4.3 |
| 5.14 to 6.43 | 3.1 |
| 6.43 to 7.72 | 0.6 |
| 7.72 to 9.00 | 0.1 |
| 9.00 to 10.29 | 0.0 |
| 10.29 to 11.57 | 1.0 |
| 11.57 to 12.86 | 0.7 |
| 12.86 to 14.15 | 6.0 |
| 14.15 to 15.43 | 0.6 |
| 15.43 to 16.72 | 0.0 |
| 16.72 to 18.00 | 0.0 |
| 18.00 to 19.29 | 0.0 |
| 19.29 to 20.58 | 0.0 |
| 20.58 to 21.86 | 0.4 |
| 21.86 to 23.15 | 5.5 |
| 23.15 to 24.43 | 5.8 |
| 24.43 to 25.72 | 2.0 |

| Mean free path up to (nm) | Share of the particle conductivity |
| --- | --- |
| 0.060 | 0.7% |
| 0.12 | 5.5% |
| 0.24 | 17.9% |
| 0.48 | 31.6% |
| 0.96 | 50.3% |
| 1.9 | 69.1% |
| 3.9 | 82.7% |
| 7.7 | 88.0% |

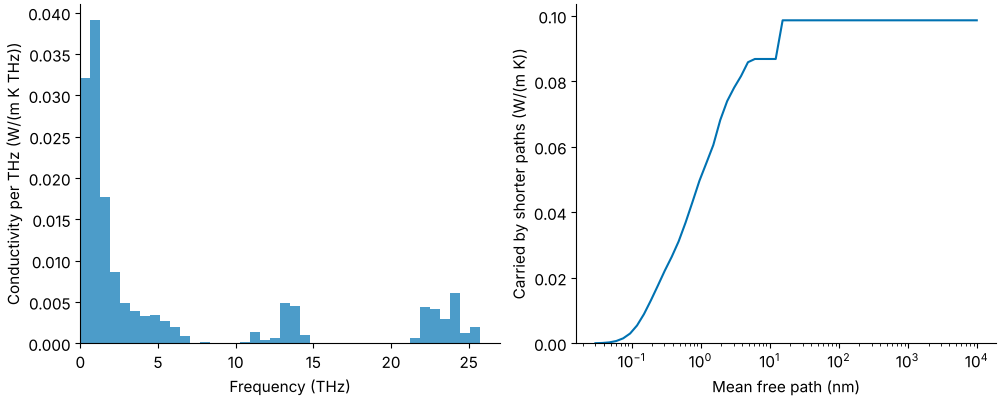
Which phonons of S39 carry the particle part of the conductivity at 300 K, by frequency (left) and accumulated over mean free path (right). Half of it comes from under 1.5 THz, and half from paths shorter than 0.95 nm.

Walls a distance L apart add a rate of about v/L to each mode. This is the mean conductivity with them, taking the terms between branches as unchanged, beside that of an isotopically pure crystal.

| T (K) | Large crystal | L = 10 nm | L = 30 nm | L = 100 nm | L = 1,000 nm | No isotopes |
| --- | --- | --- | --- | --- | --- | --- |
| 100 | 0.495 | 0.416 | 0.450 | 0.475 | 0.492 | 0.496 |
| 300 | 0.499 | 0.484 | 0.492 | 0.497 | 0.499 | 0.504 |
| 600 | 0.511 | 0.505 | 0.509 | 0.510 | 0.511 | 0.513 |

#### Convergence

At 300 K, as means over directions in W/(m K):

| Run | Wave vectors | Range of the constants (Å) | As particles | Between branches | Total |
| --- | --- | --- | --- | --- | --- |
| Main | 144 | 5.55 | 0.099 | 0.401 | 0.499 |
| Coarser mesh | 60 | 5.55 | 0.089 | 0.401 | 0.490 |
| Coarser mesh and shorter range | 60 | 4.55 | 0.085 | 0.401 | 0.486 |

The runs' differences give an error bar on the mean at 300 K. Where the finer mesh gives more, what a mesh misses is taken to go as its spacing.

| Source | Arithmetic | Change (W/(m K)) |
| --- | --- | --- |
| Mesh, carried on to an endless one | (0.499 − 0.490)/(∛(144/60) − 1) | 0.027 |
| Range of the constants | 0.486 − 0.490 | −0.004 |

The root of the sum of their squares is 0.027 W/(m K).

A finite mesh misses the longest sound waves, and relaxation times treat collisions that keep the crystal momentum as if they resisted the flow. Both tend to make the value too low, and leaving out four-phonon scattering and defects makes it too high.

### The polymorph's values

At 300 K the mean is 0.50 ± 0.03 W/(m K). That bar is the mean's alone, and covers the mesh and the range of the third-order constants, but those constants weren't tested against DFT for S39. It doesn't cover the harmonic supercell's size, four-phonon scattering, the shift of frequencies with temperature or defects, which may matter more.

At 300 K S39 conducts 0.558, 0.413 and 0.538 W/(m K) along its conventional axes a, b and c. Half of its particle part comes from mean free paths under 0.95 nm, and grains of 30 nm would bring the mean down to 0.492 W/(m K).

In S39 the modes' widths at 300 K average 11% of their frequencies, counting none as over 100%, and modes wider than their frequency hold 0.1% of the heat capacity. The theory takes the widths to be small, so the value is far rougher than its bar. With the force constants interpolated between the supercell's own wave vectors, S39 has imaginary modes down to 0.29i THz, which are left out of any sum that meets them. At q = (1/8, 0, 1/2) in the conventional cell's reciprocal axes, interpolation gives 0.29i THz, and a supercell that holds that wave vector gives 0.49 THz. So that mode is an artefact of the interpolation. In S39 48% of the rms force at 300 K isn't harmonic, so its values at that temperature and above are rough. No separate long-range electric term is added to the phonons, so the splitting of longitudinal from transverse optical modes is missing at Γ and rough near it. The values are for a perfect crystal, and assume that the phase survives at each temperature.

The terms between branches here have Lorentzian lines, which overstate the pairs of modes that lie far apart in frequency. A rough test took the modes as damped oscillators instead, with 16 wave vectors, a small supercell and the widths found before. At 300 K it lowers the mean conductivity of S39 by 10%, or 11% in the worst direction. So the values with Lorentzians are probably too high by about that much, which their bars don't cover.

Further known sources of error: the Lorentzian lines, which overstate the terms between branches.

## Inelastic neutron scattering of polymorph S39

The phonons here are calculated in the learned interatomic potential that was used for the structure search.

A neutron that creates a phonon loses that phonon's energy, so the scattering at each momentum transfer Q maps the spectrum. For one mode of angular frequency ω and eigenvector e, the strength is |Σ b·exp(−Q·U·Q/2)·(Q·e)/√m|²·(n + 1)·ħ/(2ω). Σ runs over the primitive cell's N atoms, b is the natural element's coherent scattering length in pymatgen's table, U the atom's mean square displacement, m its mass and n the mode's occupation. The dynamical matrix is taken at Q with the atoms' positions in its phases, so e already holds the phase factor through which the atoms interfere. S(Q, E) is the sum of the strengths in an energy bin, averaged over the directions of Q, and divided by N and by the bin's width. Modes under 0.1 THz are left out.

### Polymorph S39

The phonons are the learned potential's, from a supercell of 288 atoms. In each of 40 shells of Q, 0.25 1/Å thick, 100 vectors were drawn at random. The table gives S(Q, E) in thousandths of fm² per meV and atom, averaged over ranges of Q in 1/Å. Empty rows are skipped. Below the optical modes the scattering comes from few of the vectors, and is the least sure. Warming fills the low modes, but its thermal factor also weakens every one-phonon line, so the warm spectrum can lie under the cold one at high energies.

| Energy (meV) | 20 K, Q 0 to 2 | 20 K, Q 2 to 4 | 20 K, Q 4 to 6 | 20 K, Q 6 to 8 | 20 K, Q 8 to 10 | 300 K, Q 2 to 10 |
| --- | --- | --- | --- | --- | --- | --- |
| 0.0 to 2.6 | 3.0 | 39.4 | 77.3 | 120.0 | 211.2 | 387.5 |
| 2.6 to 5.3 | 6.4 | 54.2 | 156.2 | 227.2 | 333.2 | 380.2 |
| 5.3 to 7.9 | 5.9 | 60.6 | 159.9 | 258.3 | 382.4 | 321.7 |
| 7.9 to 10.5 | 6.6 | 55.0 | 155.4 | 239.4 | 358.6 | 245.6 |
| 10.5 to 13.2 | 6.3 | 52.1 | 143.6 | 228.5 | 330.7 | 188.2 |
| 13.2 to 15.8 | 5.2 | 37.2 | 103.7 | 168.4 | 242.6 | 117.1 |
| 15.8 to 18.4 | 4.1 | 26.7 | 73.2 | 114.7 | 169.1 | 71.9 |
| 18.4 to 21.1 | 4.2 | 24.5 | 68.1 | 109.6 | 156.8 | 60.6 |
| 21.1 to 23.7 | 3.9 | 22.7 | 58.3 | 97.7 | 138.7 | 49.8 |
| 23.7 to 26.3 | 2.3 | 14.3 | 37.6 | 63.4 | 87.6 | 29.5 |
| 26.3 to 29.0 | 1.3 | 9.3 | 24.0 | 37.9 | 50.7 | 15.9 |
| 29.0 to 31.6 | 0.1 | 1.4 | 2.6 | 4.2 | 7.4 | 1.9 |
| 31.6 to 34.2 | 0.4 | 3.0 | 7.7 | 13.3 | 17.8 | 4.8 |
| 42.1 to 44.8 | 0.5 | 2.9 | 7.7 | 12.8 | 18.6 | 4.0 |
| 44.8 to 47.4 | 2.9 | 17.4 | 41.9 | 73.9 | 99.4 | 24.2 |
| 47.4 to 50.0 | 0.6 | 3.8 | 8.8 | 15.4 | 22.3 | 5.0 |
| 50.0 to 52.6 | 1.3 | 7.5 | 18.6 | 32.8 | 45.4 | 10.9 |
| 52.6 to 55.3 | 0.6 | 4.7 | 10.5 | 18.6 | 25.2 | 5.6 |
| 55.3 to 57.9 | 0.7 | 4.2 | 11.1 | 19.0 | 25.7 | 6.5 |
| 57.9 to 60.5 | 0.3 | 1.6 | 4.2 | 7.4 | 10.7 | 2.4 |
| 60.5 to 63.2 | 0.3 | 1.5 | 4.0 | 7.9 | 8.9 | 2.2 |
| 86.9 to 89.5 | 0.1 | 0.5 | 1.5 | 2.1 | 3.2 | 0.7 |
| 89.5 to 92.1 | 0.3 | 2.8 | 5.5 | 10.8 | 14.6 | 3.5 |
| 92.1 to 94.8 | 0.3 | 2.5 | 5.4 | 10.0 | 12.9 | 3.3 |
| 94.8 to 97.4 | 0.6 | 5.7 | 11.7 | 22.5 | 30.3 | 7.4 |
| 97.4 to 100.0 | 0.4 | 3.7 | 8.2 | 15.5 | 20.7 | 5.0 |
| 100.0 to 102.7 | 0.6 | 3.6 | 7.4 | 14.8 | 20.2 | 4.8 |
| 102.7 to 105.3 | 1.4 | 5.9 | 13.2 | 26.3 | 35.8 | 8.3 |
| 105.3 to 107.9 | 0.1 | 0.4 | 0.7 | 1.7 | 1.8 | 0.5 |

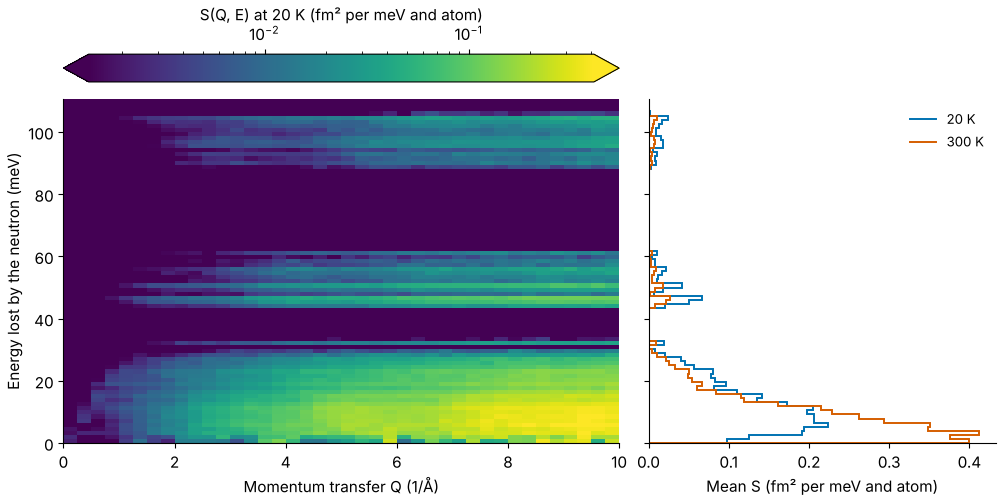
The coherent one-phonon scattering by a powder of S39 at 20 K (left, on a logarithmic scale), and its mean over Q from 2 to 10 1/Å at two temperatures (right). The speckle comes from sampling 100 vectors in each shell of Q.

These are the peaks of the mean spectrum at 20 K. A peak is a bin, 1.32 meV wide, that stands over three combined standard errors above the dip between it and any higher one. The search starts after the first bin that lies wholly above 0.1 THz, and at most the ten highest are listed.

| Energy (meV) | THz | S (fm² per meV and atom) | Standard error of S over ten batches of directions |
| --- | --- | --- | --- |
| 5.9 | 1.43 | 0.2239 | ±0.0049 |
| 11.2 | 2.71 | 0.2052 | ±0.0010 |
| 19.1 | 4.61 | 0.0971 | ±0.0009 |
| 32.2 | 7.80 | 0.0199 | ±0.0005 |
| 46.7 | 11.30 | 0.0661 | ±0.0007 |
| 50.7 | 12.25 | 0.0419 | ±0.0008 |
| 55.9 | 13.53 | 0.0223 | ±0.0003 |
| 61.2 | 14.80 | 0.0111 | ±0.0005 |
| 96.7 | 23.39 | 0.0176 | ±0.0003 |
| 104.6 | 25.30 | 0.0241 | ±0.0004 |

### Limits

As a test, six supercells were drawn from the harmonic phonons' own distribution of displacements, with zero-point motion. This is the rms force that the harmonic constants miss in them, as a share of the whole, at the first of 100, 300 and 600 K where it passes 40%. A large share need not shift an element's mean frequency much.

| T (K) | All atoms of S39 | O | K | Se | Ag |
| --- | --- | --- | --- | --- | --- |
| 300 | 48% | 51% | 42% | 41% | 69% |

The bars cover the sampling alone. Incoherent scattering, absorption, scattering by several phonons and the modes' widths are left out, as is which Q and E an instrument can reach. With the force constants interpolated between the supercell's own wave vectors, S39 has imaginary modes down to 0.29i THz, which are left out of any sum that meets them. At q = (1/8, 0, 1/2) in the conventional cell's reciprocal axes, interpolation gives 0.29i THz, and a supercell that holds that wave vector gives 0.49 THz. So that mode is an artefact of the interpolation. In S39 48% of the rms force at 300 K isn't harmonic, so its values at that temperature and above are rough. No separate long-range electric term is added to the phonons, so the splitting of longitudinal from transverse optical modes is missing at Γ and rough near it.

## Local structure and the atoms' vibrations of polymorph S39

The phonons here are calculated in the learned interatomic potential that was used for the structure search.

Total scattering and X-ray absorption fine structure see distances between atoms, blurred by vibration. Neighbours tend to move together, so the blur is less than their separate motions would give. For two atoms joined by the unit vector d, the mean square relative displacement is σ² = d·U₁·d + d·U₂·d − 2⟨(d·u₁)(d·u₂)⟩, where U is an atom's own mean square displacement and the last term is summed over all the phonons with their phases.

### Polymorph S39

The phonons are the learned potential's, from a supercell of 288 atoms and a mesh of 12×10×4 wave vectors. Distances are those of its static structure, with no thermal expansion.

#### Near contacts

Each row is a set of contacts that symmetry makes equal, in the first shell of its two elements. Two elements are listed if their shortest distance is within 1.25 times the larger of their nearest-neighbour distances. A shell ends at the widest gap in their distances that begins within 1.35 times the shortest. σ² is in Å². The last column is the share of the two atoms' separate motion at 300 K that their moving together removes.

| Pair | Length (Å) | In the primitive cell | σ² at 20 K | σ² at 100 K | σ² at 200 K | σ² at 300 K | σ² at 450 K | σ² at 600 K | Correlation |
| --- | --- | --- | --- | --- | --- | --- | --- | --- | --- |
| K–O | 2.561 | 1 | 0.0049 | 0.0057 | 0.0081 | 0.0110 | 0.0157 | 0.0205 | 72% |
| K–O | 2.616 | 1 | 0.0053 | 0.0067 | 0.0103 | 0.0144 | 0.0207 | 0.0272 | 67% |
| K–O | 2.620 | 1 | 0.0054 | 0.0068 | 0.0105 | 0.0146 | 0.0211 | 0.0277 | 63% |
| K–O | 2.627 | 1 | 0.0056 | 0.0067 | 0.0099 | 0.0137 | 0.0196 | 0.0257 | 66% |
| K–O | 2.630 | 1 | 0.0051 | 0.0067 | 0.0103 | 0.0143 | 0.0207 | 0.0271 | 57% |
| K–O | 2.631 | 1 | 0.0055 | 0.0073 | 0.0114 | 0.0160 | 0.0231 | 0.0304 | 65% |
| K–O | 2.633 | 1 | 0.0058 | 0.0071 | 0.0106 | 0.0146 | 0.0210 | 0.0276 | 71% |
| K–O | 2.639 | 1 | 0.0055 | 0.0069 | 0.0105 | 0.0146 | 0.0211 | 0.0277 | 62% |
| K–O | 2.640 | 1 | 0.0058 | 0.0076 | 0.0117 | 0.0163 | 0.0236 | 0.0310 | 63% |
| K–O | 2.646 | 1 | 0.0056 | 0.0067 | 0.0098 | 0.0135 | 0.0194 | 0.0254 | 69% |
| K–O | 2.653 | 1 | 0.0057 | 0.0076 | 0.0120 | 0.0169 | 0.0246 | 0.0323 | 57% |
| K–O | 2.656 | 1 | 0.0062 | 0.0073 | 0.0105 | 0.0145 | 0.0208 | 0.0272 | 68% |
| K–O | 2.671 | 1 | 0.0055 | 0.0074 | 0.0117 | 0.0165 | 0.0239 | 0.0315 | 55% |
| K–O | 2.677 | 1 | 0.0063 | 0.0076 | 0.0113 | 0.0157 | 0.0226 | 0.0297 | 59% |
| K–O | 2.680 | 1 | 0.0061 | 0.0076 | 0.0114 | 0.0159 | 0.0230 | 0.0302 | 61% |
| K–O | 2.688 | 1 | 0.0058 | 0.0078 | 0.0122 | 0.0172 | 0.0249 | 0.0327 | 55% |
| K–O | 2.689 | 1 | 0.0064 | 0.0078 | 0.0117 | 0.0163 | 0.0235 | 0.0309 | 68% |
| K–O | 2.690 | 1 | 0.0063 | 0.0077 | 0.0117 | 0.0162 | 0.0234 | 0.0308 | 56% |
| K–O | 2.694 | 1 | 0.0068 | 0.0082 | 0.0124 | 0.0173 | 0.0250 | 0.0329 | 66% |
| K–O | 2.697 | 1 | 0.0069 | 0.0083 | 0.0126 | 0.0176 | 0.0254 | 0.0335 | 65% |
| K–O | 2.698 | 1 | 0.0069 | 0.0084 | 0.0128 | 0.0179 | 0.0259 | 0.0341 | 63% |
| K–O | 2.711 | 1 | 0.0060 | 0.0086 | 0.0138 | 0.0195 | 0.0284 | 0.0374 | 52% |
| K–O | 2.713 | 1 | 0.0071 | 0.0088 | 0.0136 | 0.0190 | 0.0276 | 0.0364 | 63% |
| K–O | 2.717 | 1 | 0.0065 | 0.0084 | 0.0130 | 0.0182 | 0.0264 | 0.0347 | 52% |
| K–O | 2.718 | 1 | 0.0066 | 0.0085 | 0.0131 | 0.0184 | 0.0267 | 0.0351 | 66% |
| K–O | 2.722 | 1 | 0.0070 | 0.0097 | 0.0157 | 0.0222 | 0.0325 | 0.0428 | 65% |
| K–O | 2.743 | 1 | 0.0071 | 0.0093 | 0.0147 | 0.0208 | 0.0303 | 0.0399 | 67% |
| K–O | 2.752 | 1 | 0.0070 | 0.0087 | 0.0133 | 0.0187 | 0.0271 | 0.0356 | 51% |
| K–O | 2.765 | 1 | 0.0071 | 0.0088 | 0.0135 | 0.0189 | 0.0275 | 0.0362 | 51% |
| K–O | 2.770 | 1 | 0.0077 | 0.0100 | 0.0158 | 0.0223 | 0.0325 | 0.0429 | 54% |
| K–O | 2.778 | 1 | 0.0075 | 0.0100 | 0.0158 | 0.0223 | 0.0325 | 0.0429 | 56% |
| K–O | 2.779 | 1 | 0.0078 | 0.0103 | 0.0163 | 0.0231 | 0.0337 | 0.0445 | 55% |
| K–O | 2.783 | 1 | 0.0083 | 0.0113 | 0.0182 | 0.0260 | 0.0380 | 0.0503 | 54% |
| K–O | 2.786 | 1 | 0.0083 | 0.0112 | 0.0181 | 0.0258 | 0.0377 | 0.0499 | 52% |
| K–O | 2.822 | 1 | 0.0087 | 0.0124 | 0.0205 | 0.0294 | 0.0432 | 0.0571 | 52% |
| K–O | 2.824 | 1 | 0.0090 | 0.0127 | 0.0210 | 0.0301 | 0.0442 | 0.0584 | 47% |
| K–O | 2.832 | 1 | 0.0089 | 0.0129 | 0.0215 | 0.0309 | 0.0454 | 0.0601 | 51% |
| K–O | 2.833 | 1 | 0.0079 | 0.0100 | 0.0156 | 0.0220 | 0.0321 | 0.0423 | 53% |
| K–O | 2.836 | 1 | 0.0092 | 0.0133 | 0.0222 | 0.0319 | 0.0470 | 0.0622 | 43% |
| K–O | 2.838 | 1 | 0.0079 | 0.0100 | 0.0157 | 0.0222 | 0.0323 | 0.0426 | 52% |
| K–O | 2.873 | 1 | 0.0162 | 0.0396 | 0.0745 | 0.1104 | 0.1646 | 0.2190 | 44% |
| K–O | 2.888 | 1 | 0.0088 | 0.0124 | 0.0204 | 0.0293 | 0.0430 | 0.0568 | 50% |
| K–O | 2.900 | 1 | 0.0101 | 0.0167 | 0.0290 | 0.0422 | 0.0624 | 0.0827 | 41% |
| K–O | 2.919 | 1 | 0.0104 | 0.0165 | 0.0285 | 0.0414 | 0.0611 | 0.0810 | 34% |
| K–O | 2.919 | 1 | 0.0103 | 0.0163 | 0.0280 | 0.0407 | 0.0601 | 0.0796 | 26% |
| K–O | 2.929 | 1 | 0.0098 | 0.0147 | 0.0248 | 0.0358 | 0.0528 | 0.0700 | 34% |
| K–O | 2.941 | 1 | 0.0104 | 0.0168 | 0.0291 | 0.0423 | 0.0625 | 0.0829 | 20% |
| K–O | 2.963 | 1 | 0.0110 | 0.0178 | 0.0312 | 0.0454 | 0.0671 | 0.0890 | 27% |
| K–O | 3.000 | 1 | 0.0150 | 0.0356 | 0.0666 | 0.0986 | 0.1469 | 0.1954 | −6% |
| K–O | 3.012 | 1 | 0.0110 | 0.0178 | 0.0311 | 0.0453 | 0.0669 | 0.0888 | 30% |
| K–O | 3.071 | 1 | 0.0104 | 0.0167 | 0.0289 | 0.0420 | 0.0620 | 0.0822 | 27% |
| K–O | 3.103 | 1 | 0.0121 | 0.0217 | 0.0389 | 0.0570 | 0.0845 | 0.1122 | 0% |
| K–O | 3.107 | 1 | 0.0107 | 0.0173 | 0.0301 | 0.0437 | 0.0646 | 0.0857 | 26% |
| K–O | 3.109 | 1 | 0.0122 | 0.0229 | 0.0413 | 0.0605 | 0.0898 | 0.1193 | 2% |
| K–O | 3.109 | 1 | 0.0114 | 0.0202 | 0.0359 | 0.0525 | 0.0778 | 0.1032 | 8% |
| K–O | 3.113 | 1 | 0.0121 | 0.0218 | 0.0390 | 0.0572 | 0.0848 | 0.1126 | 2% |
| K–O | 3.155 | 1 | 0.0112 | 0.0191 | 0.0337 | 0.0491 | 0.0728 | 0.0966 | 18% |
| K–O | 3.167 | 1 | 0.0143 | 0.0306 | 0.0566 | 0.0835 | 0.1242 | 0.1652 | −6% |
| K–O | 3.175 | 1 | 0.0111 | 0.0187 | 0.0329 | 0.0480 | 0.0711 | 0.0943 | 19% |
| K–O | 3.183 | 1 | 0.0114 | 0.0200 | 0.0354 | 0.0518 | 0.0767 | 0.1018 | 19% |
| K–O | 3.185 | 1 | 0.0127 | 0.0247 | 0.0447 | 0.0657 | 0.0976 | 0.1296 | 2% |
| K–O | 3.197 | 1 | 0.0139 | 0.0283 | 0.0519 | 0.0765 | 0.1138 | 0.1512 | 2% |
| Se–O | 1.672 | 1 | 0.0015 | 0.0015 | 0.0016 | 0.0016 | 0.0018 | 0.0021 | 94% |
| Se–O | 1.673 | 1 | 0.0015 | 0.0016 | 0.0016 | 0.0016 | 0.0018 | 0.0021 | 93% |
| Se–O | 1.679 | 1 | 0.0016 | 0.0016 | 0.0016 | 0.0017 | 0.0019 | 0.0022 | 96% |
| Se–O | 1.679 | 1 | 0.0016 | 0.0016 | 0.0016 | 0.0017 | 0.0019 | 0.0021 | 95% |
| Se–O | 1.681 | 1 | 0.0016 | 0.0016 | 0.0016 | 0.0017 | 0.0019 | 0.0022 | 95% |
| Se–O | 1.682 | 1 | 0.0016 | 0.0016 | 0.0016 | 0.0017 | 0.0019 | 0.0022 | 94% |
| Se–O | 1.682 | 1 | 0.0016 | 0.0016 | 0.0016 | 0.0017 | 0.0019 | 0.0022 | 95% |
| Se–O | 1.682 | 1 | 0.0016 | 0.0016 | 0.0016 | 0.0017 | 0.0019 | 0.0022 | 94% |
| Se–O | 1.684 | 1 | 0.0016 | 0.0016 | 0.0016 | 0.0017 | 0.0019 | 0.0022 | 94% |
| Se–O | 1.689 | 1 | 0.0016 | 0.0016 | 0.0016 | 0.0017 | 0.0019 | 0.0022 | 94% |
| Se–O | 1.690 | 1 | 0.0016 | 0.0017 | 0.0017 | 0.0018 | 0.0020 | 0.0023 | 95% |
| Se–O | 1.692 | 1 | 0.0016 | 0.0016 | 0.0016 | 0.0017 | 0.0019 | 0.0023 | 95% |
| Se–O | 1.693 | 1 | 0.0017 | 0.0017 | 0.0017 | 0.0018 | 0.0020 | 0.0024 | 96% |
| Se–O | 1.695 | 1 | 0.0017 | 0.0017 | 0.0017 | 0.0018 | 0.0020 | 0.0024 | 96% |
| Se–O | 1.699 | 1 | 0.0017 | 0.0017 | 0.0017 | 0.0018 | 0.0020 | 0.0024 | 94% |
| Se–O | 1.702 | 1 | 0.0017 | 0.0017 | 0.0017 | 0.0018 | 0.0021 | 0.0024 | 94% |
| Se–O | 1.712 | 1 | 0.0017 | 0.0017 | 0.0018 | 0.0019 | 0.0022 | 0.0025 | 95% |
| Se–O | 1.712 | 1 | 0.0017 | 0.0017 | 0.0018 | 0.0019 | 0.0022 | 0.0025 | 95% |
| Ag–O | 2.146 | 1 | 0.0030 | 0.0032 | 0.0040 | 0.0051 | 0.0070 | 0.0089 | 87% |
| Ag–O | 2.150 | 1 | 0.0031 | 0.0033 | 0.0041 | 0.0052 | 0.0071 | 0.0091 | 87% |
| Ag–O | 2.294 | 1 | 0.0041 | 0.0048 | 0.0067 | 0.0091 | 0.0129 | 0.0168 | 77% |
| Ag–O | 2.300 | 1 | 0.0041 | 0.0049 | 0.0070 | 0.0095 | 0.0135 | 0.0176 | 76% |
| Ag–O | 2.366 | 1 | 0.0048 | 0.0062 | 0.0095 | 0.0133 | 0.0192 | 0.0252 | 71% |
| Ag–O | 2.378 | 1 | 0.0047 | 0.0065 | 0.0101 | 0.0142 | 0.0206 | 0.0271 | 74% |
| Ag–O | 2.389 | 1 | 0.0051 | 0.0069 | 0.0108 | 0.0152 | 0.0220 | 0.0290 | 65% |
| Ag–O | 2.395 | 1 | 0.0050 | 0.0065 | 0.0099 | 0.0137 | 0.0199 | 0.0261 | 69% |
| Ag–O | 2.404 | 1 | 0.0058 | 0.0080 | 0.0128 | 0.0182 | 0.0266 | 0.0350 | 81% |
| Ag–O | 2.466 | 1 | 0.0073 | 0.0113 | 0.0191 | 0.0275 | 0.0405 | 0.0536 | 72% |
| Ag–O | 2.782 | 1 | 0.0092 | 0.0243 | 0.0458 | 0.0677 | 0.1009 | 0.1342 | 8% |

Where a shell is narrow, a measurement sees its thermal σ² and the static variance of its lengths added together. By kind, and split at any gap of over 0.2 Å, these are:

| Pair | Contacts in the primitive cell | Mean length (Å) | Static variance (Å²) | Thermal σ² at 20 K (Å²) | At 300 K | Range of lengths (Å) | Range of σ² at 300 K |
| --- | --- | --- | --- | --- | --- | --- | --- |
| K–O | 62 | 2.830 | 0.0333 | 0.0085 | 0.0320 | 2.561 to 3.197 | 0.0110 to 0.1104 |
| Se–O | 18 | 1.689 | 0.0001 | 0.0016 | 0.0017 | 1.672 to 1.712 | 0.0016 to 0.0019 |
| Ag–O from 2.15 Å | 10 | 2.329 | 0.0104 | 0.0047 | 0.0131 | 2.146 to 2.466 | 0.0051 to 0.0275 |
| Ag–O from 2.78 Å | 1 | 2.782 | 0.0000 | 0.0092 | 0.0677 | 2.782 to 2.782 | 0.0677 to 0.0677 |

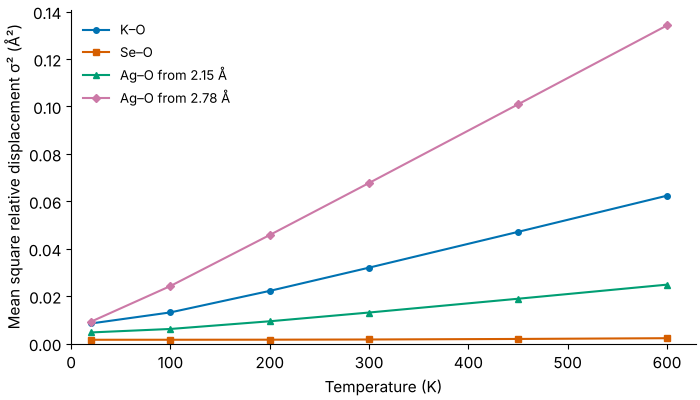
The mean σ² of each kind of near contact in S39. A stiff bond has a small value that rises slowly.

#### Pair distribution

Every pair within 13.5 Å adds a Gaussian of variance σ² at its distance. With ρᵢⱼ(r) the pairs of two elements per Å and per atom, each counted from both of its atoms, ρ the atoms per Å³ and w an element's weight, G(r) = Σ wᵢ·wⱼ·ρᵢⱼ(r)/(⟨w⟩²·r) − 4πr·ρ. Here ρ = 1/17.555. For X-rays w is taken as the atomic number, and for neutrons it is the natural element's scattering length in pymatgen's table. At 300 K, in 1/Å²:

| r (Å) | X-rays | neutrons |
| --- | --- | --- |
| 1.20 | −0.86 | −0.86 |
| 1.30 | −0.93 | −0.93 |
| 1.40 | −1.00 | −1.00 |
| 1.50 | −1.07 | −1.07 |
| 1.60 | −0.60 | −0.17 |
| 1.70 | 3.03 | 6.41 |
| 1.80 | −1.13 | −1.00 |
| 1.90 | −1.36 | −1.36 |
| 2.00 | −1.38 | −1.38 |
| 2.10 | −1.17 | −1.18 |
| 2.20 | −1.02 | −1.03 |
| 2.30 | −0.97 | −0.98 |
| 2.40 | −0.96 | −0.90 |
| 2.50 | −0.88 | −0.33 |
| 2.60 | −0.42 | 1.61 |
| 2.70 | −0.47 | 1.26 |
| 2.80 | −0.95 | −0.34 |
| 2.90 | −1.29 | −0.95 |
| 3.00 | −1.43 | −1.22 |
| 3.10 | −1.15 | −1.23 |
| 3.20 | −0.11 | −0.88 |
| 3.30 | 1.50 | −0.25 |
| 3.40 | 2.81 | 0.37 |
| 3.50 | 3.45 | 0.82 |
| 3.60 | 3.26 | 0.92 |
| 3.70 | 2.32 | 0.67 |
| 3.80 | 1.30 | 0.38 |
| 3.90 | 0.79 | 0.30 |
| 4.00 | 0.78 | 0.43 |
| 4.10 | 0.89 | 0.60 |
| 4.20 | 0.78 | 0.59 |
| 4.30 | 0.24 | 0.27 |
| 4.40 | −0.56 | −0.24 |
| 4.50 | −1.14 | −0.54 |
| 4.60 | −1.31 | −0.50 |
| 4.70 | −1.18 | −0.21 |
| 4.80 | −0.94 | 0.13 |
| 4.90 | −0.86 | 0.29 |
| 5.00 | −1.02 | 0.17 |
| 5.10 | −1.27 | −0.04 |
| 5.20 | −1.44 | −0.15 |
| 5.30 | −1.42 | −0.15 |
| 5.40 | −1.21 | −0.12 |
| 5.50 | −0.78 | −0.05 |
| 5.60 | −0.10 | 0.16 |
| 5.70 | 0.68 | 0.46 |
| 5.80 | 1.12 | 0.61 |
| 5.90 | 0.87 | 0.38 |
| 6.00 | 0.20 | 0.00 |
| 6.10 | −0.35 | −0.26 |
| 6.20 | −0.61 | −0.36 |
| 6.30 | −0.63 | −0.42 |
| 6.40 | −0.31 | −0.36 |
| 6.50 | 0.47 | −0.07 |
| 6.60 | 1.60 | 0.39 |
| 6.70 | 2.70 | 0.80 |
| 6.80 | 3.38 | 0.96 |
| 6.90 | 3.41 | 0.81 |
| 7.00 | 2.74 | 0.39 |
| 7.10 | 1.65 | −0.09 |
| 7.20 | 0.48 | −0.46 |
| 7.30 | −0.51 | −0.62 |
| 7.40 | −1.15 | −0.60 |
| 7.50 | −1.44 | −0.50 |
| 7.60 | −1.50 | −0.40 |
| 7.70 | −1.50 | −0.36 |
| 7.80 | −1.61 | −0.42 |
| 7.90 | −1.81 | −0.56 |
| 8.00 | −1.98 | −0.67 |

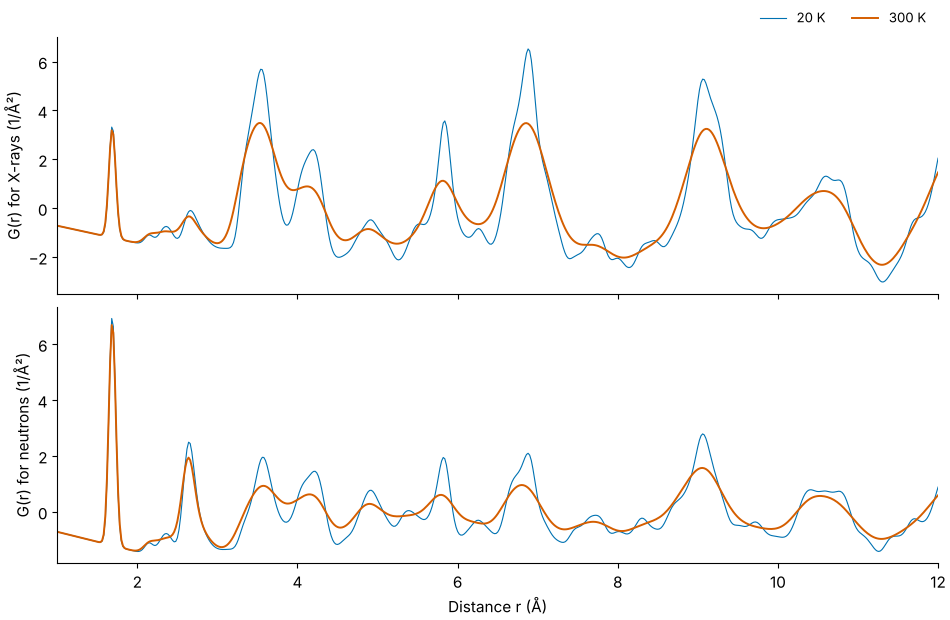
The reduced pair distribution function of S39 at 20 and 300 K, weighted for X-rays and for neutrons. The peaks' widths come from harmonic vibration alone, with no instrument's blur.

#### Kinetic energies and isotopes

An atom's kinetic energy K is half of its share of every mode's energy, and its mean force constant is its mass times its mean square angular frequency. K exceeds the classical 3kT/2 by an amount that, when hot, goes as the force constant over the mass, so among one element's sites the stiffest draws the heavy isotopes most. Modes too soft to count elsewhere are given their classical energy here. For a nominal isotope one unit heavier than the element's mean mass m, whether or not it has one, ln β = (K/kT − 3/2)/(m + 1), to first order in the mass. For the first site below at 300 K that is (53.348/25.852 − 1.5)/(16.00 + 1) = 33.16×10⁻³. Between two phases at equilibrium the difference of their 1000 ln β is the vibrational part of the fractionation, per thousand. In the heaviest elements the nucleus's size matters more.

| Element | Atoms | Nearest neighbour (Å) | K at 20 K (meV) | K at 300 K | K at 600 K | Force constant (N/m) | 1000 ln β at 300 K | At 600 K |
| --- | --- | --- | --- | --- | --- | --- | --- | --- |
| O | 1 | 1.693 | 37.121 | 53.348 | 85.695 | 216 | 33.16 | 9.26 |
| O | 1 | 1.712 | 38.957 | 53.961 | 85.959 | 222 | 34.55 | 9.56 |
| O | 1 | 1.673 | 36.801 | 53.801 | 86.080 | 228 | 34.18 | 9.70 |
| O | 1 | 1.679 | 36.575 | 53.922 | 86.118 | 228 | 34.46 | 9.74 |
| O | 1 | 1.682 | 36.295 | 53.555 | 85.903 | 223 | 33.63 | 9.50 |
| O | 1 | 1.702 | 36.853 | 53.183 | 85.578 | 212 | 32.78 | 9.13 |
| O | 1 | 1.679 | 36.493 | 53.606 | 85.937 | 224 | 33.74 | 9.54 |
| O | 1 | 1.699 | 37.727 | 53.563 | 85.793 | 218 | 33.64 | 9.37 |
| O | 1 | 1.690 | 37.015 | 53.228 | 85.619 | 214 | 32.88 | 9.17 |
| O | 1 | 1.672 | 37.041 | 53.842 | 86.102 | 228 | 34.28 | 9.72 |
| O | 1 | 1.695 | 37.688 | 53.406 | 85.708 | 216 | 33.29 | 9.27 |
| O | 1 | 1.712 | 39.528 | 54.090 | 86.018 | 223 | 34.84 | 9.63 |
| O | 1 | 1.682 | 36.348 | 53.638 | 85.962 | 224 | 33.81 | 9.56 |
| O | 1 | 1.681 | 36.927 | 53.899 | 86.109 | 228 | 34.41 | 9.73 |
| O | 1 | 1.692 | 36.523 | 53.299 | 85.707 | 217 | 33.04 | 9.27 |
| O | 1 | 1.689 | 36.764 | 53.505 | 85.843 | 221 | 33.51 | 9.43 |
| O | 1 | 1.684 | 36.297 | 53.526 | 85.883 | 222 | 33.56 | 9.47 |
| O | 1 | 1.682 | 36.822 | 53.836 | 86.070 | 227 | 34.27 | 9.69 |
| K | 1 | 2.677 | 13.239 | 40.428 | 78.389 | 52 | 1.59 | 0.40 |
| K | 1 | 2.689 | 10.547 | 39.846 | 78.095 | 33 | 1.03 | 0.26 |
| K | 1 | 2.616 | 14.386 | 40.724 | 78.540 | 61 | 1.88 | 0.47 |
| K | 1 | 2.561 | 13.813 | 40.577 | 78.465 | 57 | 1.74 | 0.44 |
| K | 1 | 2.656 | 11.133 | 39.970 | 78.157 | 37 | 1.15 | 0.29 |
| K | 1 | 2.646 | 13.786 | 40.578 | 78.466 | 57 | 1.74 | 0.44 |
| K | 1 | 2.690 | 11.984 | 40.123 | 78.234 | 42 | 1.30 | 0.33 |
| K | 1 | 2.620 | 13.435 | 40.461 | 78.406 | 53 | 1.62 | 0.41 |
| K | 1 | 2.640 | 12.133 | 40.159 | 78.253 | 43 | 1.33 | 0.34 |
| Se | 1 | 1.673 | 23.582 | 46.912 | 82.098 | 595 | 3.93 | 1.10 |
| Se | 1 | 1.679 | 23.648 | 47.092 | 82.214 | 611 | 4.02 | 1.13 |
| Se | 1 | 1.679 | 23.184 | 47.057 | 82.196 | 608 | 4.00 | 1.12 |
| Se | 1 | 1.672 | 23.618 | 46.923 | 82.105 | 596 | 3.94 | 1.10 |
| Se | 1 | 1.681 | 23.944 | 47.339 | 82.367 | 632 | 4.14 | 1.16 |
| Se | 1 | 1.682 | 24.007 | 47.351 | 82.374 | 633 | 4.15 | 1.17 |
| Ag | 1 | 2.300 | 7.104 | 39.358 | 77.849 | 50 | 0.21 | 0.05 |
| Ag | 1 | 2.146 | 8.357 | 39.872 | 78.120 | 98 | 0.39 | 0.10 |
| Ag | 1 | 2.294 | 7.148 | 39.383 | 77.862 | 53 | 0.21 | 0.05 |

### Limits

As a test, six supercells were drawn from the harmonic phonons' own distribution of displacements, with zero-point motion. This is the rms force that the harmonic constants miss in them, as a share of the whole, at the first of 100, 300 and 600 K where it passes 40%. A large share need not shift an element's mean frequency much.

| T (K) | All atoms of S39 | O | K | Se | Ag |
| --- | --- | --- | --- | --- | --- |
| 300 | 48% | 51% | 42% | 41% | 69% |

The motion is harmonic, so the peaks are symmetric. These values have no error bar of their own. With the force constants interpolated between the supercell's own wave vectors, S39 has imaginary modes down to 0.29i THz, which are left out of any sum that meets them. At q = (1/8, 0, 1/2) in the conventional cell's reciprocal axes, interpolation gives 0.29i THz, and a supercell that holds that wave vector gives 0.49 THz. So that mode is an artefact of the interpolation. In S39 48% of the rms force at 300 K isn't harmonic, so its values at that temperature and above are rough. No separate long-range electric term is added to the phonons, so the splitting of longitudinal from transverse optical modes is missing at Γ and rough near it.
